# Simulated properties of Ba5MgZnFeAgBr18, polymorph S23

The nominal charges in Ba5MgZnFeAgBr18 are Ba +2, Mg +2, Zn +2, Fe +2, Ag +2 and Br -1. A structure search gave the polymorphs and their orderings their names. “The learned potential” is the interatomic potential of that search. Our DFT code, like VASP, is a plane-wave DFT code. r²SCAN+EpsX is a hybrid whose share of exact exchange is set by the crystal's calculated ε∞. These logs supplement a report on the compound, whose other calculations supply the inputs that aren't derived here.

S23, an ordered state, as relaxed in r²SCAN+rVV10 with no U, in fractional coordinates:
P1; a 9.667, b 9.735, c 18.673, α 97.4, β 99.7, γ 99.8
Ba 0.080 0.084 0.584
Ba 0.582 0.264 0.924
Ba 0.236 0.580 0.497
Ba 0.249 0.724 0.772
Ba 0.766 0.766 0.855
Ba 0.083 0.090 0.081
Ba 0.574 0.246 0.447
Ba 0.403 0.739 0.022
Ba 0.232 0.712 0.271
Ba 0.737 0.743 0.362
Mg 0.665 0.058 0.667
Mg 0.847 0.629 0.079
Zn 0.792 0.629 0.589
Zn 0.687 0.174 0.175
Fe 0.090 0.176 0.842
Fe 0.049 0.170 0.335
Ag 0.448 0.337 0.686
Ag 0.485 0.464 0.196
Br 0.257 0.242 0.962
Br 0.208 0.427 0.646
Br 0.865 0.515 0.952
Br 0.757 0.848 0.548
Br 0.503 0.928 0.902
Br 0.430 0.079 0.583
Br 0.668 0.271 0.766
Br 0.466 0.547 0.863
Br 0.064 0.396 0.815
Br 0.119 0.832 0.913
Br 0.922 0.007 0.735
Br 0.891 0.112 0.914
Br 0.806 0.229 0.596
Br 0.885 0.613 0.714
Br 0.543 0.496 0.576
Br 0.548 0.827 0.708
Br 0.141 0.788 0.614
Br 0.283 0.118 0.777
Br 0.229 0.235 0.455
Br 0.206 0.416 0.153
Br 0.861 0.510 0.480
Br 0.768 0.850 0.039
Br 0.488 0.918 0.393
Br 0.450 0.068 0.105
Br 0.644 0.324 0.278
Br 0.440 0.531 0.375
Br 0.037 0.405 0.323
Br 0.091 0.813 0.412
Br 0.859 0.032 0.225
Br 0.870 0.097 0.412
Br 0.818 0.268 0.088
Br 0.882 0.643 0.218
Br 0.575 0.494 0.063
Br 0.522 0.758 0.206
Br 0.128 0.770 0.104
Br 0.227 0.090 0.272
Ba has 8 to 10 Br at 3.13–3.87 Å (uncounted ones from 3.78); Mg has 5 Br at 2.53–2.76 Å; Zn has 4 Br at 2.38–2.48 Å; Fe has 5 Br at 2.30–2.57 Å; Ag has 4 Br at 2.62–2.92 Å.
By those neighbours, the Ba polyhedra share corners, edges and faces with one another and form a three-dimensional network; no two Mg share an anion; no two Zn share an anion; no two Fe share an anion; no two Ag share an anion. All the bonds between cations and anions together form a three-dimensional network.

A calculation below may use another cell or other axes, or relax the structure again.

## Magnetism of Ba5MgZnFeAgBr18, polymorph S23

These runs look for the magnetic ground state. They fix a Hubbard U, try several fillings of the open shells, and go on to compare spin orders where there are any to compare.

Starting structure, polymorph S23, as r²SCAN+rVV10 relaxed it
atoms  volume (Å³ an atom)
54     31.193

Our DFT code, linear response in r²SCAN+U, polymorph S23, in a first state, with U in = Ag 4.0 eV, Fe 4.0 eV, cell repeated 1×1×1
Crystal: 54 atoms, lattice volume = 1684.407 Å³
Fe (atom 2 and its equivalents): n₀ = 5.9644, χ₀ = -0.3576 eV⁻¹, χ = -0.1436 eV⁻¹, U = 4.167 eV
Fe (atom 3 and its equivalents): n₀ = 5.9589, χ₀ = -0.3478 eV⁻¹, χ = -0.1425 eV⁻¹, U = 4.140 eV
Ag (atom 42 and its equivalents): n₀ = 9.9651, χ₀ = -0.0065 eV⁻¹, χ = -0.0059 eV⁻¹, U = 15.413 eV
Ag (atom 43 and its equivalents): n₀ = 9.9680, χ₀ = -0.0054 eV⁻¹, χ = -0.0048 eV⁻¹, U = 22.113 eV

Mean energy of the shell's filled levels (eV), polymorph S23, and the U at which r²SCAN+U meets HSE06: U in + (HSE06 − at U in) / (at U in + 1 − at U in)
element  measured from                       HSE06   at U in  at U in + 1  U (eV)
Ag       the mean of the filled Br p levels  -0.468  -1.73    -2.202       1.33

Our DFT code, linear response in r²SCAN+U, polymorph S23, in the lowest state of the search below, with U in = Ag 1.33 eV, Fe 4.15 eV, cell repeated 1×1×1
Crystal: 54 atoms, lattice volume = 1684.407 Å³
Fe (atom 2 and its equivalents): n₀ = 5.9597, χ₀ = -0.3622 eV⁻¹, χ = -0.1433 eV⁻¹, U = 4.219 eV
Fe (atom 3 and its equivalents): n₀ = 5.9543, χ₀ = -0.3441 eV⁻¹, χ = -0.1419 eV⁻¹, U = 4.141 eV
Ag (atom 42 and its equivalents): n₀ = 9.9555, χ₀ = -0.0101 eV⁻¹, χ = -0.0090 eV⁻¹, U = 12.260 eV
Ag (atom 43 and its equivalents): n₀ = 9.9604, χ₀ = -0.0079 eV⁻¹, χ = -0.0069 eV⁻¹, U = 17.825 eV

Mean energy of the shell's filled levels (eV), polymorph S23, and the U at which r²SCAN+U meets HSE06: U in + (HSE06 − at U in) / (at U in + 1 − at U in)
element  measured from                       HSE06   at U in  at U in + 1  U (eV)
Ag       the mean of the filled Br p levels  -0.468  -0.48    -0.945       1.3

U by element, polymorph S23. The U used comes from the state before the last search, as the mean over that element's sites, and the last column is how far it moves when recalculated in that search's lowest state
element  U used (eV)  from              change (eV)
Ag       1.33         matched to HSE06  -0.03
Fe       4.15         linear response   0.03

Occupation-matrix control in r²SCAN+U, polymorph S23, Fe with 6 electrons: 9 of 9 starts converged (the shell has 5 high-spin fillings), and the lowest 9 are listed
start                         above lowest (eV an ion)  gap (eV)  moments (μB)
↑ z2 xz yz x2-y2 xy, ↓ yz     0.0000                    1.12      Fe +3.94,+3.95 Br |m| 0.00 to 0.15 Ag +0.00,+0.00
↑ z2 xz yz x2-y2 xy, ↓ z2     0.0000                    1.13      Fe +3.94,+3.95 Br |m| 0.00 to 0.15 Ag +0.00,+0.00
↑ z2 xz yz x2-y2 xy, ↓ x2-y2  0.0000                    1.12      Fe +3.94,+3.95 Br |m| 0.00 to 0.15 Ag +0.00,+0.00
↑ z2 xz yz x2-y2 xy, ↓ xz     0.2240                    0.05      Fe +3.94,+3.41 Br |m| 0.00 to 0.15 Ag -0.03,-0.03
↑ z2 xz yz x2-y2 xy, ↓ xy     0.5077                    0.01      Fe +3.36,+3.46 Ag -0.07,-0.03
↑ z2 xz xy, ↓ z2 xz xy        1.1149                    0.05      Fe +0.24,+3.40 Br |m| 0.00 to 0.15 Ag +0.04,-0.02
↑ z2 xz yz xy, ↓ xz xy        1.2715                    0.00      Fe +3.36,+1.87 Br |m| 0.00 to 0.11 Ag -0.08,-0.03
↑ xz yz x2-y2 xy, ↓ xz xy     1.6041                    0.11      Fe +1.65,+1.68 Br |m| 0.00 to 0.11 Ag -0.02,-0.01
↑ xz yz xy, ↓ xz yz xy        1.6889                    0.10      Fe +0.27,+1.68 Br |m| 0.00 to 0.11 Ag +0.04,-0.00

Occupation-matrix control in r²SCAN+U, polymorph S23, Ag with 10 electrons: 1 of 1 starts converged (the shell has 1 high-spin filling), and the lowest 1 are listed
start                                     above lowest (eV an ion)  gap (eV)  moments (μB)
↑ z2 xz yz x2-y2 xy, ↓ z2 xz yz x2-y2 xy  0.0000                    1.12      Fe +3.94,+3.95 Br |m| 0.00 to 0.15 Ag +0.00,+0.00

U-ramping in r²SCAN+U, polymorph S23
share of U  E (eV)         gap (eV)
0           -194969.47837  0.683
0.1         -194969.12451  0.769
0.2         -194968.77592  0.852
0.4         -194968.09491  0.989
0.6         -194967.43609  1.109
0.8         -194966.80032  1.155
1           -194966.18846  1.126

The routes to the ground state at that U, polymorph S23. Each is named for its start, which the run is free to leave. The fillings tried have the nominal charge's count of electrons, or one within an electron of it. Where none of them beat the state that the search began with, an element's lowest filling is that state's
route                          E (eV)         gap (eV)  moments (μB)
lowest of all                  -194966.18846  1.125     Fe +3.94,+3.95 Br |m| 0.00 to 0.15 Ag +0.00,+0.00
each element's lowest filling  -194966.18846  1.125     Fe +3.94,+3.95 Br |m| 0.00 to 0.15 Ag +0.00,+0.00
Our code's search              -194966.18846  1.125     Fe +3.94,+3.95 Br |m| 0.00 to 0.15 Ag +0.00,+0.00
U-ramping                      -194966.18846  1.126     Fe +3.94,+3.95 Br |m| 0.00 to 0.15 Ag +0.00,+0.00

Unlike fillings after relaxation of the cell and atoms in r²SCAN+U+D4, polymorph S23. The spin orders are calculated on filling 1
state                      atoms  volume (Å³ an atom)  space group  E (eV)         gap (eV)  moments (μB)
filling 1                  54     31.637               P1           -194971.27532  1.046     Fe +3.96,+3.98 Br |m| 0.00 to 0.15 Ag +0.00,+0.00
filling 2 (stopped short)  54     31.193               P1           -194970.77104  0.032     Fe +3.95,+3.42 Br |m| 0.00 to 0.15 Ag -0.03,-0.03
filling 3 (stopped short)  54     31.193               P1           -194969.0122   0.024     Fe +0.22,+3.42 Br |m| 0.00 to 0.16 Ag +0.04,-0.02

The primitive cell to which the supercells and wavevectors below refer, and its spins, polymorph S23
a =   9.7247  -0.0160  -0.0071  (Å; length 9.725)
b =  -1.6744   9.6351   0.0034  (Å; length 9.779)
c =  -3.1764  -2.9621  18.2395  (Å; length 18.749)
element  fractional position   moment (μB)
Fe       0.0890 0.1754 0.8425  +3.96
Fe       0.0491 0.1697 0.3353  +3.98

Collinear spin orders in r²SCAN+U, polymorph S23: the lowest 14 of 19, each against parallel spins in its own supercell (rows of the matrix on the primitive cell)
supercell    spins  above parallel (meV a primitive cell)  gap (eV)
100/011/002  uudd   -0.272                                 1.05
100/020/001  uddu   -0.247                                 1.05
100/011/002  uddu   -0.223                                 1.05
110/020/001  uudd   -0.183                                 1.05
200/010/001  uddu   -0.168                                 1.05
100/020/001  uudd   -0.155                                 1.05
110/020/001  uddu   -0.155                                 1.05
101/010/002  uddu   -0.144                                 1.06
100/011/002  uuud   -0.137                                 1.05
101/011/002  uddu   -0.133                                 1.05
101/010/002  uudd   -0.133                                 1.06
200/010/001  uudd   -0.125                                 1.05
100/010/001  ud     -0.125                                 1.05
101/011/002  uudd   -0.121                                 1.05

The order that is called the lowest from here on, polymorph S23
uudd in 100/011/002

Heisenberg fit, E = −Σ J s·s′ over pairs of unit spins within 14.91 Å, polymorph S23: 19 orders, rms energy 0.152 meV, rms miss of an order that is left out 0.043 meV
pair   distance (Å)  pairs a cell  J (meV)         error (meV)
Fe–Fe  9.32–9.32     1             -0.015          0.005
Fe–Fe  9.44–9.44     1             -0.008          0.005
Fe–Fe  9.72–9.72     2             -0.001          0.003
Fe–Fe  9.78–9.78     2             -0.020          0.003
Fe–Fe  11.98–11.98   1             not determined
Fe–Fe  12.54–12.54   2             -0.019          0.003
Fe–Fe  12.64–12.65   2             -0.004          0.006
Fe–Fe  12.69–12.69   1             not determined
Fe–Fe  13.55–13.56   1             0.001           0.005
Fe–Fe  14.10–14.10   1             0.000           0.005
Fe–Fe  14.32–14.32   1             -0.003          0.007
Fe–Fe  14.42–14.42   1             -0.002          0.007
Fe–Fe  14.44–14.44   1             not determined
Fe–Fe  14.81–14.81   1             not determined

Our DFT code, HSE06, polymorph S23, the lowest order, run in supercell 100/011/002
Crystal: 108 atoms, lattice volume = 3416.743 Å³
Magnetization: 0.0000 μB (466.0000 up, 466.0000 down)
Absolute magnetization: 20.3239 μB (∫|ρ↑−ρ↓|, with the PAW one-centre terms)
E sigma→0 (E₀):  -389059.292390 eV

Our DFT code, HSE06, polymorph S23, a rival (uddu in 100/011/002), run in supercell 100/011/002
Crystal: 108 atoms, lattice volume = 3416.743 Å³
Magnetization: 0.0000 μB (466.0000 up, 466.0000 down)
Absolute magnetization: 20.3244 μB (∫|ρ↑−ρ↓|, with the PAW one-centre terms)
E sigma→0 (E₀):  -389059.292319 eV

That rival above the lowest order, polymorph S23. It is the closest among the orders that fit one supercell with the lowest, kept their moments before the hybrid and differ from it in the fitted pairs' alignments. The hybrid's difference is rounded to a hundredth of a meV
functional  meV a primitive cell
r²SCAN+U    0.049
HSE06       0.040
other orders that lie below that rival in r²SCAN+U and weren't run in HSE06: 1, the nearest within 0.025 meV of the lowest

Classical Monte Carlo on the fitted couplings, without anisotropy, polymorph S23. Those that aren't determined keep the damped fit's own values. The order parameter m is the root of the spins' share in their strongest wavevector, and the other columns are the largest cell's. χ is from the net moment's mean square with nothing subtracted, so in a cell with a net moment it grows with the cell
T (K)   m, 512 spins  m, 1200 spins  m, 4096 spins  C (k_B a spin)  χ (μB/T a spin)  net moment / saturation  wavevector
0.0984  0.889         0.885          0.883          1.26            2.65             0.004                    0 0.5 0
0.131   0.848         0.843          0.838          1.37            2.81             0.005                    0 0.5 0
0.173   0.785         0.775          0.772          1.26            2.86             0.005                    0 0.5 0
0.23    0.683         0.666          0.660          1.47            3.21             0.007                    0 0.5 0
0.305   0.425         0.389          0.348          2.54            3.17             0.008                    0 0.5 0
0.405   0.185         0.134          0.082          0.39            3.65             0.009                    0 0.5 0.125
0.537   0.159         0.110          0.066          0.22            3.12             0.010                    0 0.5 0.25
0.713   0.146         0.102          0.059          0.10            3.17             0.012                    0 0.5 0.125

Peaks in that Monte Carlo, polymorph S23
spins  peak of m's variance (K)  maximum of smoothed C (K)  its height (k_B a spin)
512    0.31                      0.305                      2.28
1200   0.31                      0.305                      2.11
4096   0.31                      0.305                      2.06
peak of m's variance for 8 sets of couplings drawn from the fit's errors, each cooled through half as many temperatures, 512 spins (K): 0.28, 0.38, 0.35, 0.22, 0.23, 0.31, 0.29, 0.25
their standard deviation (K): 0.06
m at the lowest temperature (0.011 K), from the smallest cell to the largest: 0.989, 0.988, 0.988
the largest cell's strongest wavevector at the 48 temperatures below the peak: 0 0.5 0 at 48
its highest m there: 0.988

The lowest order after its own relaxation in r²SCAN+U+D4, polymorph S23. A supercell has its own k-mesh, so this energy doesn't compare with the primitive cell's
state         atoms  volume (Å³ an atom)  space group  E (eV)         gap (eV)  moments (μB)
lowest order  108    31.637               P1           -389942.55148  1.05      Fe +3.96,+3.98,-3.96,-3.98 Br |m| 0.00 to 0.15 Ag +0.00,-0.00,-0.00,+0.00



Our DFT code, the lowest of the runs with spin–orbit coupling, polymorph S23. Fully relativistic potentials give this energy a zero of its own.
r²SCAN+U gives a shell that isn't half full too little orbital moment, in an f shell by several times, so its orbital and total moments here are unreliable
Magnetization: |M| = 0.0000 μB,  M = (+0.0000, -0.0000, -0.0000) μB
E sigma→0 (E₀):  -389372.124084 eV
--- Hubbard shell moments (per corrected site; Tr N in electrons; μ in μ_B) ---
  shell 0 (Fe): Tr N=5.9511  μ_S=(-2.1836, -1.1917, -3.1615)  μ_L=(-0.0540, -0.0249, -0.0739)  μ=(-2.2377, -1.2166, -3.2354)
  shell 1 (Fe): Tr N=5.9468  μ_S=(-2.1859, -1.1927, -3.1650)  μ_L=(-0.0538, -0.0202, -0.0760)  μ=(-2.2398, -1.2129, -3.2410)
  shell 2 (Ag): Tr N=9.9576  μ_S=(-0.0011, -0.0006, -0.0015)  μ_L=(-0.0000, -0.0002, -0.0002)  μ=(-0.0011, -0.0008, -0.0018)
  shell 3 (Ag): Tr N=9.9617  μ_S=(+0.0000, +0.0000, +0.0001)  μ_L=(-0.0000, +0.0000, +0.0000)  μ=(+0.0000, +0.0000, +0.0001)
  shell 4 (Fe): Tr N=5.9511  μ_S=(+2.1836, +1.1917, +3.1615)  μ_L=(+0.0540, +0.0249, +0.0739)  μ=(+2.2377, +1.2166, +3.2354)
  (the other shells' lines are left out)

Our DFT code, high-frequency dielectric tensor by linear response in HSE06, polymorph S23, and the hybrid's share of exact exchange
  3.607   -0.012    0.022
 -0.012    3.505   -0.014
  0.022   -0.014    3.616
3 / trace = 3 / 10.728 = 0.28
Our DFT code warned that the k-mesh looks too coarse for this response.

On the structure relaxed in r2SCAN+EpsX+D4, polymorph S23 (108 atoms, P1, 31.287 Å³ an atom). The gaps are between the points of a coarse k-mesh, and so are upper limits
method and order                E (eV)         gap (eV)  net moment (μB)  moments (μB)
r2SCAN+EpsX+D4, lowest order    -389903.0489   3.322     0.0              Fe +4.05,+4.08,-4.05,-4.08 Br |m| 0.00 to 0.16 Ag +0.00,-0.00,-0.00,+0.00
r2SCAN+EpsX+D4, parallel spins  -389903.04871  3.315     20.0             Fe +4.05,+4.08,+4.05,+4.08 Br |m| 0.00 to 0.16 Ag +0.00,+0.00,+0.00,+0.00
HSE06+D4, lowest order          -389085.65974  1.934     0.0              Fe +3.93,+3.96,-3.93,-3.96 Br |m| 0.00 to 0.18 Ag +0.00,+0.00,-0.00,-0.00

The lowest order's own cell after that relaxation, and its moments over 0.3 μB, polymorph S23
a =  -9.6829   0.0192  -0.0002  (Å; length 9.683)
b =  -3.3407  19.2100   0.0179  (Å; length 19.498)
c =  -4.8645  -6.6471 -18.1781  (Å; length 19.957)
element  fractional position   moment (μB)
Fe       0.7529 0.6670 0.1575  +4.05
Fe       0.2864 0.9177 0.6645  +4.08
Fe       0.7529 0.1670 0.1575  -4.05
Fe       0.2864 0.4177 0.6645  -4.08

### Limits

An order is the lowest only among the collinear ones that were tried, and on the one state of the open shells that they started from. Any temperature is for classical spins with fitted couplings. For an open f shell that isn't half filled, those leave out the shell's large anisotropy, and the temperature is no prediction.

## Charges and bonding of Ba5MgZnFeAgBr18 in polymorph S23

It is one ordered structure, in space group P1.

Bader's analysis divides space at the surfaces across which the electron density has no gradient, so that each nucleus has a basin. The basins were found in the density of all electrons, rebuilt from the projector-augmented waves, with the weights of Yu and Trinkle in critic2. The smooth valence density was then added up in them, since a grid can't resolve the cusps at the nuclei.

The cell has 54 atoms, and these vectors in Å, which fix the axes x, y and z and all fractional coordinates: a₁ = (9.6668, -0.0070, 0.0005); a₂ = (-1.6555, 9.5935, -0.0039); a₃ = (-3.1461, -2.9640, 18.1663). The density is that of r²SCAN+rVV10 in VASP at 600 eV, on a 2×2×1 mesh of k-points, and is tabulated on a grid of 162×180×320 points. A Hubbard U − J of 2.4 eV on the d shell of Fe is added, as calculated in VASP for this composition, chosen within the range tried to match HSE06's moment, and the structure is kept as it was relaxed, without a U and with the relaxation's own spins. The spins are in the lowest collinear order that was found for a cell of 54 atoms, with opposed sublattices.

```
       N       E                     dE             d eps       ncg     rms          rms(c)
DAV:   1     0.718691562145E+04    0.71869E+04   -0.17974E+05  4800   0.186E+03
DAV:   2     0.105574963483E+04   -0.61312E+04   -0.59157E+04  7305   0.757E+02
DAV:   3    -0.693009128119E+03   -0.17488E+04   -0.16724E+04  9120   0.454E+02
DAV:   4    -0.100827191398E+04   -0.31526E+03   -0.29807E+03  9120   0.208E+02
DAV:   5    -0.105287229869E+04   -0.44600E+02   -0.41827E+02  9105   0.725E+01
DAV:   6    -0.106151401029E+04   -0.86417E+01   -0.82808E+01  9075   0.247E+01    0.326E+01
DAV:   7    -0.935856206914E+03    0.12566E+03   -0.13575E+02  8430   0.956E+01    0.170E+01
DAV:   8    -0.933596828018E+03    0.22594E+01   -0.25197E+01  9120   0.602E+01    0.122E+01
DAV:   9    -0.933163855788E+03    0.43297E+00   -0.76745E+00  8730   0.922E+00    0.111E+01
DAV:  10    -0.933002828892E+03    0.16103E+00   -0.67119E+00  8250   0.327E+01    0.740E+00
DAV:  11    -0.932846002876E+03    0.15683E+00   -0.30784E+00  8745   0.296E+01    0.346E+00
DAV:  12    -0.932876022891E+03   -0.30020E-01   -0.77488E-01  8535   0.374E+00    0.272E+00
DAV:  13    -0.932873954066E+03    0.20688E-02   -0.51232E-02  8970   0.116E+00    0.214E+00
DAV:  14    -0.932862756051E+03    0.11198E-01   -0.64129E-02  8190   0.342E+00    0.641E-01
DAV:  15    -0.932866313105E+03   -0.35571E-02   -0.46088E-02  8940   0.107E+00    0.291E-01
DAV:  16    -0.932866795637E+03   -0.48253E-03   -0.48648E-03  8565   0.255E-01    0.223E-01
DAV:  17    -0.932866547885E+03    0.24775E-03   -0.72030E-04  8835   0.221E-01    0.142E-01
DAV:  18    -0.932866456395E+03    0.91490E-04   -0.64852E-04  8310   0.231E-01    0.768E-02
DAV:  19    -0.932866467775E+03   -0.11379E-04   -0.31376E-04  8115   0.171E-01    0.390E-02
DAV:  20    -0.932866441418E+03    0.26357E-04   -0.64155E-05  4665   0.141E-01    0.156E-02
DAV:  21    -0.932866438758E+03    0.26597E-05   -0.12055E-04  5970   0.520E-02
   1 F= -.93286644E+03 E0= -.93286644E+03  d E =-.304167E-77  mag=     0.0000
```

This is critic2's table, with the atoms in order of atomic number. Volumes are in bohr³, each of 0.14818 Å³. The last column has the valence electrons in each basin, and the columns cp, ncp and mult, which label the sites, aren't used. Nor are Pop and Lap, the sums of the whole density and its Laplacian, which the cusps spoil.

```
* Integrated atomic properties
# Integrable properties 1 to 4
# Id   cp   ncp   Name  Z   mult     Volume            Pop             Lap          electrons
  1    1    1      Mg   12  --   4.32270607E+01  1.01984923E+01 -9.49689529E-02  3.35667067E-01
  2    2    2      Mg   12  --   4.37522082E+01  1.03351582E+01 -2.43626266E-01  3.38860260E-01
  3    3    3      Fe   26  --   7.53310287E+01  2.36052839E+01  1.46160421E-01  1.45298490E+01
  4    4    4      Fe   26  --   7.62712046E+01  2.44396411E+01  1.48046784E+00  1.45256213E+01
  5    5    5      Zn   30  --   8.81846549E+01  2.81812526E+01 -1.86325550E-01  1.09648359E+01
  6    6    6      Zn   30  --   9.24436481E+01  2.89249308E+01  5.38416232E-02  1.09719014E+01
  7    7    7      Br   35  --   2.46290498E+02  3.48231934E+01  1.01755868E+00  7.63076006E+00
  8    8    8      Br   35  --   2.41976354E+02  3.49053978E+01 -6.22371907E-01  7.67406487E+00
  9    9    9      Br   35  --   2.64894165E+02  3.51029687E+01  2.01931126E-01  7.79305535E+00
  10   10   10     Br   35  --   2.40189737E+02  3.45813998E+01 -3.62890309E-01  7.66675571E+00
  11   11   11     Br   35  --   2.35947453E+02  3.44174234E+01 -7.23874590E-01  7.76966689E+00
  12   12   12     Br   35  --   2.46080972E+02  3.43340533E+01  2.60888359E+01  7.75549201E+00
  13   13   13     Br   35  --   2.37185796E+02  3.59247985E+01  1.02705421E+00  7.68816165E+00
  14   14   14     Br   35  --   2.59417163E+02  3.45549477E+01  2.98162751E-01  7.78085594E+00
  15   15   15     Br   35  --   2.46620384E+02  3.46548210E+01 -4.53680613E-01  7.49581357E+00
  16   16   16     Br   35  --   2.63798868E+02  3.53840733E+01 -1.95597783E-01  7.78423978E+00
  17   17   17     Br   35  --   2.24923902E+02  3.63791351E+01  9.25830619E-01  7.70205719E+00
  18   18   18     Br   35  --   2.27860743E+02  3.42849257E+01  3.53559133E-01  7.67189715E+00
  19   19   19     Br   35  --   2.42501290E+02  3.44762038E+01 -1.98880395E+00  7.78518171E+00
  20   20   20     Br   35  --   2.43226202E+02  3.45341142E+01  1.77877949E-01  7.62015804E+00
  21   21   21     Br   35  --   2.23553681E+02  3.57282661E+01 -2.15543382E-01  7.64237999E+00
  22   22   22     Br   35  --   2.70675264E+02  3.64584416E+01  5.87785192E-02  7.80817545E+00
  23   23   23     Br   35  --   2.35204984E+02  3.49632206E+01 -2.22239572E+01  7.75713573E+00
  24   24   24     Br   35  --   2.37041665E+02  3.54300780E+01  4.47454508E-01  7.63480387E+00
  25   25   25     Br   35  --   2.19163460E+02  3.52328620E+01  8.45754323E-01  7.65505716E+00
  26   26   26     Br   35  --   2.63185741E+02  3.60044095E+01  5.38450368E-01  7.67848784E+00
  27   27   27     Br   35  --   2.42755184E+02  3.42710250E+01 -6.45440988E-01  7.67041011E+00
  28   28   28     Br   35  --   2.42086587E+02  3.45501501E+01 -7.39117781E-01  7.80194827E+00
  29   29   29     Br   35  --   2.63357321E+02  3.67598873E+01 -5.84001754E-01  7.76606126E+00
  30   30   30     Br   35  --   2.56684186E+02  3.48501269E+01  3.91987151E-01  7.65629306E+00
  31   31   31     Br   35  --   2.39291034E+02  3.62830841E+01  1.44980956E+00  7.56645096E+00
  32   32   32     Br   35  --   2.49395708E+02  3.50358601E+01 -8.35684232E-02  7.77622914E+00
  33   33   33     Br   35  --   2.31979679E+02  3.52571682E+01 -1.03756734E+00  7.54762572E+00
  34   34   34     Br   35  --   2.61698359E+02  3.50900656E+01 -7.56389002E-01  7.78272050E+00
  35   35   35     Br   35  --   2.27846551E+02  3.72033358E+01  2.16003386E+00  7.56590472E+00
  36   36   36     Br   35  --   2.33120862E+02  3.52885428E+01  6.44807439E-01  7.65430177E+00
  37   37   37     Br   35  --   2.37809854E+02  3.44788009E+01  3.22825143E-01  7.64029436E+00
  38   38   38     Br   35  --   2.50280258E+02  3.76572636E+01 -3.88028269E-01  7.79511811E+00
  39   39   39     Br   35  --   2.20995647E+02  3.86365195E+01  5.76018685E-01  7.74606595E+00
  40   40   40     Br   35  --   2.41069241E+02  3.44198621E+01 -1.11743149E+00  7.70932656E+00
  41   41   41     Br   35  --   2.47890865E+02  3.44545710E+01  1.57013955E+00  7.80224100E+00
  42   42   42     Br   35  --   2.63125360E+02  3.60410248E+01  3.75358835E-02  7.60613975E+00
  43   43   43     Ag   47  --   1.52471040E+02  4.48742967E+01  1.18244924E-01  1.85159850E+01
  44   44   44     Ag   47  --   1.48840790E+02  4.49669995E+01 -9.53585613E-01  1.85315375E+01
  45   45   45     Ba   56  --   1.83745951E+02  1.16509684E+02  8.21961273E-02  8.41782185E+00
  46   46   46     Ba   56  --   1.79890909E+02  5.26644388E+01 -2.20963347E+00  8.43019688E+00
  47   47   47     Ba   56  --   1.95217747E+02  5.36591890E+01  6.91305181E-01  8.41765951E+00
  48   48   48     Ba   56  --   1.84130866E+02  5.28805380E+01 -4.64711451E-01  8.42597460E+00
  49   49   49     Ba   56  --   1.86589634E+02  5.48712239E+01  4.17198312E-01  8.41955749E+00
  50   50   50     Ba   56  --   1.87321259E+02  5.28485553E+01 -1.78245704E+00  8.40803320E+00
  51   51   51     Ba   56  --   1.85141747E+02  5.46399944E+01 -3.81953170E+00  8.41933444E+00
  52   52   52     Ba   56  --   1.98138537E+02  5.41051447E+01 -4.42399822E-02  8.41114898E+00
  53   53   53     Ba   56  --   1.79757403E+02  5.25835755E+01 -3.38145830E-02  8.43990376E+00
  54   54   54     Ba   56  --   1.87358216E+02  5.29570978E+01 -1.52660405E-01  8.41478082E+00
------------------------------------------------------------------------------------------------
  Sum                            1.13669389E+04  2.08569752E+03 -6.46807330E-11  4.50000000E+02
```

critic2 took 47.4 s, reading the grids included, with 16 threads (Intel(R) Xeon(R) Processor).

The basins hold 450.000 of the cell's 450 valence electrons, and fill 1684.41 of its 1684.41 Å³. An atom's charge is the valence count that the calculation gives it, less the electrons N in its basin. Its radius is that of a sphere of the basin's volume.

The moments are sums of VASP's spin density in soft-edged spheres round the atoms, as large as can be without overlapping (radii Fe 1.04 Å, Br 1.04 Å). They miss the spin between the spheres, so they can lie below VASP's projected moments.

| Site | Atoms | Fractional position | Valence | N | Charge (e) | Volume (Å³) | Radius (Å) | Moment in a sphere (μB) |
| --- | --- | --- | --- | --- | --- | --- | --- | --- |
| Ba1 | 1 | 0.080 0.084 0.584 | 10 | 8.418 | +1.582 | 27.23 | 1.87 | 0.00 |
| Ba2 | 1 | 0.582 0.264 0.924 | 10 | 8.430 | +1.570 | 26.66 | 1.85 | 0.00 |
| Ba3 | 1 | 0.236 0.580 0.497 | 10 | 8.418 | +1.582 | 28.93 | 1.90 | 0.00 |
| Ba4 | 1 | 0.249 0.724 0.772 | 10 | 8.426 | +1.574 | 27.29 | 1.87 | 0.00 |
| Ba5 | 1 | 0.766 0.766 0.855 | 10 | 8.420 | +1.580 | 27.65 | 1.88 | 0.00 |
| Ba6 | 1 | 0.083 0.090 0.081 | 10 | 8.408 | +1.592 | 27.76 | 1.88 | 0.00 |
| Ba7 | 1 | 0.574 0.246 0.447 | 10 | 8.419 | +1.581 | 27.44 | 1.87 | 0.00 |
| Ba8 | 1 | 0.403 0.739 0.022 | 10 | 8.411 | +1.589 | 29.36 | 1.91 | 0.00 |
| Ba9 | 1 | 0.232 0.712 0.271 | 10 | 8.440 | +1.560 | 26.64 | 1.85 | 0.00 |
| Ba10 | 1 | 0.737 0.743 0.362 | 10 | 8.415 | +1.585 | 27.76 | 1.88 | 0.00 |
| Mg1 | 1 | 0.665 0.058 0.667 | 2 | 0.336 | +1.664 | 6.41 | 1.15 | 0.00 |
| Mg2 | 1 | 0.847 0.629 0.079 | 2 | 0.339 | +1.661 | 6.48 | 1.16 | 0.00 |
| Zn1 | 1 | 0.792 0.629 0.589 | 12 | 10.965 | +1.035 | 13.07 | 1.46 | 0.00 |
| Zn2 | 1 | 0.687 0.174 0.175 | 12 | 10.972 | +1.028 | 13.70 | 1.48 | 0.00 |
| Fe1 | 1 | 0.090 0.176 0.842 | 16 | 14.530 | +1.470 | 11.16 | 1.39 | +3.94 |
| Fe2 | 1 | 0.049 0.170 0.335 | 16 | 14.526 | +1.474 | 11.30 | 1.39 | -3.95 |
| Ag1 | 1 | 0.448 0.337 0.686 | 19 | 18.516 | +0.484 | 22.59 | 1.75 | 0.00 |
| Ag2 | 1 | 0.485 0.464 0.196 | 19 | 18.532 | +0.468 | 22.06 | 1.74 | 0.00 |
| Br1 | 1 | 0.257 0.242 0.962 | 7 | 7.631 | -0.631 | 36.50 | 2.06 | +0.09 |
| Br2 | 1 | 0.208 0.427 0.646 | 7 | 7.674 | -0.674 | 35.86 | 2.05 | 0.00 |
| Br3 | 1 | 0.865 0.515 0.952 | 7 | 7.793 | -0.793 | 39.25 | 2.11 | 0.00 |
| Br4 | 1 | 0.757 0.848 0.548 | 7 | 7.667 | -0.667 | 35.59 | 2.04 | 0.00 |
| Br5 | 1 | 0.503 0.928 0.902 | 7 | 7.770 | -0.770 | 34.96 | 2.03 | 0.00 |
| Br6 | 1 | 0.430 0.079 0.583 | 7 | 7.755 | -0.755 | 36.47 | 2.06 | 0.00 |
| Br7 | 1 | 0.668 0.271 0.766 | 7 | 7.688 | -0.688 | 35.15 | 2.03 | 0.00 |
| Br8 | 1 | 0.466 0.547 0.863 | 7 | 7.781 | -0.781 | 38.44 | 2.09 | 0.00 |
| Br9 | 1 | 0.064 0.396 0.815 | 7 | 7.496 | -0.496 | 36.55 | 2.06 | +0.18 |
| Br10 | 1 | 0.119 0.832 0.913 | 7 | 7.784 | -0.784 | 39.09 | 2.11 | 0.00 |
| Br11 | 1 | 0.922 0.007 0.735 | 7 | 7.702 | -0.702 | 33.33 | 2.00 | +0.07 |
| Br12 | 1 | 0.891 0.112 0.914 | 7 | 7.672 | -0.672 | 33.77 | 2.01 | +0.07 |
| Br13 | 1 | 0.806 0.229 0.596 | 7 | 7.785 | -0.785 | 35.93 | 2.05 | 0.00 |
| Br14 | 1 | 0.885 0.613 0.714 | 7 | 7.620 | -0.620 | 36.04 | 2.05 | +0.01 |
| Br15 | 1 | 0.543 0.496 0.576 | 7 | 7.642 | -0.642 | 33.13 | 1.99 | 0.00 |
| Br16 | 1 | 0.548 0.827 0.708 | 7 | 7.808 | -0.808 | 40.11 | 2.12 | 0.00 |
| Br17 | 1 | 0.141 0.788 0.614 | 7 | 7.757 | -0.757 | 34.85 | 2.03 | 0.00 |
| Br18 | 1 | 0.283 0.118 0.777 | 7 | 7.635 | -0.635 | 35.13 | 2.03 | +0.09 |
| Br19 | 1 | 0.229 0.235 0.455 | 7 | 7.655 | -0.655 | 32.48 | 1.98 | -0.08 |
| Br20 | 1 | 0.206 0.416 0.153 | 7 | 7.678 | -0.678 | 39.00 | 2.10 | 0.00 |
| Br21 | 1 | 0.861 0.510 0.480 | 7 | 7.670 | -0.670 | 35.97 | 2.05 | 0.00 |
| Br22 | 1 | 0.768 0.850 0.039 | 7 | 7.802 | -0.802 | 35.87 | 2.05 | 0.00 |
| Br23 | 1 | 0.488 0.918 0.393 | 7 | 7.766 | -0.766 | 39.03 | 2.10 | 0.00 |
| Br24 | 1 | 0.450 0.068 0.105 | 7 | 7.656 | -0.656 | 38.04 | 2.09 | 0.00 |
| Br25 | 1 | 0.644 0.324 0.278 | 7 | 7.566 | -0.566 | 35.46 | 2.04 | 0.00 |
| Br26 | 1 | 0.440 0.531 0.375 | 7 | 7.776 | -0.776 | 36.96 | 2.07 | 0.00 |
| Br27 | 1 | 0.037 0.405 0.323 | 7 | 7.548 | -0.548 | 34.38 | 2.02 | -0.14 |
| Br28 | 1 | 0.091 0.813 0.412 | 7 | 7.783 | -0.783 | 38.78 | 2.10 | 0.00 |
| Br29 | 1 | 0.859 0.032 0.225 | 7 | 7.566 | -0.566 | 33.76 | 2.01 | -0.08 |
| Br30 | 1 | 0.870 0.097 0.412 | 7 | 7.654 | -0.654 | 34.54 | 2.02 | -0.08 |
| Br31 | 1 | 0.818 0.268 0.088 | 7 | 7.640 | -0.640 | 35.24 | 2.03 | 0.00 |
| Br32 | 1 | 0.882 0.643 0.218 | 7 | 7.795 | -0.795 | 37.09 | 2.07 | -0.01 |
| Br33 | 1 | 0.575 0.494 0.063 | 7 | 7.746 | -0.746 | 32.75 | 1.98 | 0.00 |
| Br34 | 1 | 0.522 0.758 0.206 | 7 | 7.709 | -0.709 | 35.72 | 2.04 | 0.00 |
| Br35 | 1 | 0.128 0.770 0.104 | 7 | 7.802 | -0.802 | 36.73 | 2.06 | 0.00 |
| Br36 | 1 | 0.227 0.090 0.272 | 7 | 7.606 | -0.606 | 38.99 | 2.10 | -0.10 |

For an error bar the charges were found again in r²SCAN+U with lighter settings: 500 eV, a 1×1×1 mesh, a grid of 144×144×270 points and no rVV10.

```
* Integrated atomic properties
# Integrable properties 1 to 4
# Id   cp   ncp   Name  Z   mult     Volume            Pop             Lap          electrons
  1    1    1      Mg   12  --   4.33061208E+01  1.02501804E+01  1.30333681E-01  3.35523635E-01
  2    2    2      Mg   12  --   4.39060219E+01  1.01563165E+01 -4.45799260E-01  3.39456122E-01
  3    3    3      Fe   26  --   7.50956235E+01  2.35798762E+01  3.81239164E-01  1.45258111E+01
  4    4    4      Fe   26  --   7.61167509E+01  2.33728027E+01 -1.20410770E+00  1.45201981E+01
  5    5    5      Zn   30  --   8.81759555E+01  2.84241820E+01 -2.62903561E+00  1.09651235E+01
  6    6    6      Zn   30  --   9.26396226E+01  3.25229759E+01 -8.79998861E-02  1.09719783E+01
  7    7    7      Br   35  --   2.46636890E+02  4.27105616E+01 -3.97552469E+00  7.63402019E+00
  8    8    8      Br   35  --   2.41861513E+02  3.43170060E+01  7.81000781E-01  7.67706825E+00
  9    9    9      Br   35  --   2.64397755E+02  3.47308332E+01  1.99469353E-01  7.79267193E+00
  10   10   10     Br   35  --   2.39745480E+02  4.09026091E+01  1.31101097E+00  7.66661938E+00
  11   11   11     Br   35  --   2.35848352E+02  3.41761226E+01 -4.85848548E-01  7.77140886E+00
  12   12   12     Br   35  --   2.46363622E+02  3.44015251E+01 -1.45054878E-01  7.75779969E+00
  13   13   13     Br   35  --   2.37440077E+02  4.51851877E+01 -2.59934964E+00  7.68921391E+00
  14   14   14     Br   35  --   2.59099969E+02  3.78182643E+01 -6.49966453E-01  7.78249439E+00
  15   15   15     Br   35  --   2.46440229E+02  4.03307662E+01  8.25495688E-01  7.49580185E+00
  16   16   16     Br   35  --   2.63995550E+02  3.47732074E+01 -5.70725194E-01  7.78729041E+00
  17   17   17     Br   35  --   2.25059969E+02  3.43503116E+01  7.51474017E-01  7.70455450E+00
  18   18   18     Br   35  --   2.28028990E+02  3.49636303E+01  2.93270769E-01  7.67562692E+00
  19   19   19     Br   35  --   2.42515642E+02  4.47665354E+01 -2.79107174E+00  7.78902795E+00
  20   20   20     Br   35  --   2.43090738E+02  3.40720263E+01 -6.85066550E-02  7.61928742E+00
  21   21   21     Br   35  --   2.23785559E+02  3.41256866E+01  1.22248991E+00  7.64419459E+00
  22   22   22     Br   35  --   2.70824575E+02  3.74932117E+01  4.15477069E-03  7.80943049E+00
  23   23   23     Br   35  --   2.34982651E+02  3.42897241E+01 -1.39651359E+00  7.75793382E+00
  24   24   24     Br   35  --   2.37167766E+02  3.69907146E+01 -1.73171575E+00  7.63621272E+00
  25   25   25     Br   35  --   2.19270699E+02  4.89506439E+01  2.48317247E+00  7.65833835E+00
  26   26   26     Br   35  --   2.63051538E+02  3.42419734E+01 -1.70883120E+00  7.68087717E+00
  27   27   27     Br   35  --   2.42750277E+02  3.41521235E+01  9.47673925E-01  7.67206235E+00
  28   28   28     Br   35  --   2.41970951E+02  3.42237489E+01  1.01186611E+00  7.80268933E+00
  29   29   29     Br   35  --   2.63374631E+02  3.70250243E+01  3.34341424E-01  7.76866406E+00
  30   30   30     Br   35  --   2.56599744E+02  3.43023023E+01  1.56808608E+01  7.65798172E+00
  31   31   31     Br   35  --   2.39320451E+02  3.42615484E+01 -1.19550424E+00  7.56836809E+00
  32   32   32     Br   35  --   2.49498175E+02  3.46237061E+01 -7.02292536E-02  7.77807143E+00
  33   33   33     Br   35  --   2.31827010E+02  3.55378472E+01  1.25230159E+00  7.54917613E+00
  34   34   34     Br   35  --   2.61585248E+02  3.65078868E+01 -2.00045709E+00  7.78483326E+00
  35   35   35     Br   35  --   2.27686969E+02  3.42929183E+01  7.46858018E-01  7.56795554E+00
  36   36   36     Br   35  --   2.33227479E+02  3.51083058E+01  1.37653414E+00  7.65821541E+00
  37   37   37     Br   35  --   2.37682523E+02  3.46038253E+01  1.13916821E+00  7.64262289E+00
  38   38   38     Br   35  --   2.50349487E+02  3.50499571E+01  1.04317071E+00  7.79456281E+00
  39   39   39     Br   35  --   2.20878394E+02  3.62571191E+01  3.16116960E+00  7.74697495E+00
  40   40   40     Br   35  --   2.41169814E+02  3.60469903E+01 -1.44533833E+00  7.71255869E+00
  41   41   41     Br   35  --   2.48138446E+02  3.46458876E+01  1.89539171E+01  7.80427822E+00
  42   42   42     Br   35  --   2.63118256E+02  3.44375025E+01 -1.16160715E+00  7.60747659E+00
  43   43   43     Ag   47  --   1.52216460E+02  4.48265097E+01 -1.22721727E-01  1.85125803E+01
  44   44   44     Ag   47  --   1.48917065E+02  5.44054805E+01 -2.14878847E+00  1.85298970E+01
  45   45   45     Ba   56  --   1.83717643E+02  5.27923713E+01  2.21148903E+00  8.41062614E+00
  46   46   46     Ba   56  --   1.79664397E+02  5.26704429E+01  5.98002112E+00  8.42103826E+00
  47   47   47     Ba   56  --   1.95384662E+02  5.24927322E+01 -1.01390285E+00  8.41393513E+00
  48   48   48     Ba   56  --   1.84237913E+02  5.29306770E+01  2.29248285E-01  8.42266494E+00
  49   49   49     Ba   56  --   1.86732671E+02  5.31637187E+01 -3.19013212E-01  8.41444455E+00
  50   50   50     Ba   56  --   1.87361952E+02  9.27161762E+01 -3.40986900E+01  8.40455940E+00
  51   51   51     Ba   56  --   1.84985379E+02  5.20589905E+01 -3.12357522E+00  8.41251642E+00
  52   52   52     Ba   56  --   1.98281840E+02  5.38853307E+01 -1.53094335E-01  8.40639161E+00
  53   53   53     Ba   56  --   1.79908828E+02  5.24110985E+01  1.53378437E-01  8.43617639E+00
  54   54   54     Ba   56  --   1.87504598E+02  6.15764214E+01  4.73786252E+00  8.41071045E+00
------------------------------------------------------------------------------------------------
  Sum                            1.13669389E+04  2.11890352E+03  1.62190261E-11  4.49999996E+02
```

critic2 took 16.6 s, reading the grids included, with 16 threads (AMD EPYC).

Then they were found with those settings in the hybrid HSE06, with no U.

```
       N       E                     dE             d eps       ncg     rms          rms(c)
DAV:   1    -0.241096241435E+03   -0.24110E+03   -0.10517E+01  1320   0.229E+01    0.398E+00
DAV:   2    -0.241206227461E+03   -0.10999E+00   -0.84486E-01  1680   0.386E+00    0.315E+00
DAV:   3    -0.241198934083E+03    0.72934E-02   -0.34935E-02  1680   0.148E+00    0.236E+00
DAV:   4    -0.241193760331E+03    0.51738E-02   -0.20867E-02  1560   0.937E-01    0.175E+00
DAV:   5    -0.241193752058E+03    0.82734E-05   -0.98706E-03  1500   0.452E-01    0.131E+00
DAV:   6    -0.241194159007E+03   -0.40695E-03   -0.12055E-03   840   0.262E-01    0.987E-01
DAV:   7    -0.241194450529E+03   -0.29152E-03   -0.76905E-04   840   0.239E-01    0.739E-01
DAV:   8    -0.241194753788E+03   -0.30326E-03   -0.10801E-03  1020   0.163E-01    0.554E-01
DAV:   9    -0.241194965420E+03   -0.21163E-03   -0.40950E-04   840   0.165E-01    0.415E-01
DAV:  10    -0.241195119552E+03   -0.15413E-03   -0.33512E-04   840   0.119E-01    0.312E-01
DAV:  11    -0.241195230173E+03   -0.11062E-03   -0.24706E-04   840   0.133E-01    0.234E-01
DAV:  12    -0.241195310283E+03   -0.80110E-04   -0.20233E-04   840   0.106E-01    0.176E-01
DAV:  13    -0.241195367324E+03   -0.57041E-04   -0.15172E-04   840   0.104E-01    0.132E-01
DAV:  14    -0.241195407589E+03   -0.40265E-04   -0.11446E-04   840   0.893E-02
   1 F= -.24119541E+03 E0= -.24119541E+03  d E =-.210245E-23  mag=    -0.0000
```

```
* Integrated atomic properties
# Integrable properties 1 to 4
# Id   cp   ncp   Name  Z   mult     Volume            Pop             Lap          electrons
  1    1    1      Mg   12  --   4.36631113E+01  1.02640841E+01  2.08966168E-01  3.48627317E-01
  2    2    2      Mg   12  --   4.42310443E+01  1.01698497E+01 -4.20027026E-01  3.52078737E-01
  3    3    3      Fe   26  --   7.58606887E+01  2.35956413E+01  2.23931136E-01  1.45401367E+01
  4    4    4      Fe   26  --   7.68327610E+01  2.33870581E+01 -1.15216248E+00  1.45328453E+01
  5    5    5      Zn   30  --   8.71961960E+01  2.84105053E+01 -2.82620265E+00  1.09515528E+01
  6    6    6      Zn   30  --   9.15463621E+01  3.25104422E+01 -1.34559329E-01  1.09591517E+01
  7    7    7      Br   35  --   2.46711778E+02  4.27084986E+01 -3.56138938E+00  7.63311567E+00
  8    8    8      Br   35  --   2.42228345E+02  3.43185026E+01  8.01926975E-01  7.67901714E+00
  9    9    9      Br   35  --   2.64579729E+02  3.47293016E+01  1.51387183E-01  7.79257259E+00
  10   10   10     Br   35  --   2.40068161E+02  4.09065193E+01  1.14360514E+00  7.66993347E+00
  11   11   11     Br   35  --   2.36177521E+02  3.41781303E+01 -4.45647259E-01  7.77576222E+00
  12   12   12     Br   35  --   2.46557641E+02  3.44009570E+01 -2.15232934E-01  7.75764894E+00
  13   13   13     Br   35  --   2.37609473E+02  4.51834565E+01 -2.50368076E+00  7.68866409E+00
  14   14   14     Br   35  --   2.59670556E+02  3.78213921E+01 -6.55131258E-01  7.78770714E+00
  15   15   15     Br   35  --   2.46009392E+02  4.03182785E+01  9.90425578E-01  7.48527334E+00
  16   16   16     Br   35  --   2.64371963E+02  3.47760592E+01 -5.80391589E-01  7.79228374E+00
  17   17   17     Br   35  --   2.24988044E+02  3.43468956E+01  7.11586082E-01  7.70194473E+00
  18   18   18     Br   35  --   2.28088714E+02  3.49618893E+01  3.36431208E-01  7.67522601E+00
  19   19   19     Br   35  --   2.42713009E+02  4.47666453E+01 -2.16433073E+00  7.78935812E+00
  20   20   20     Br   35  --   2.43616476E+02  3.40784797E+01 -1.37704644E-01  7.62637263E+00
  21   21   21     Br   35  --   2.24105344E+02  3.41286975E+01  1.07998964E+00  7.64674129E+00
  22   22   22     Br   35  --   2.71118652E+02  3.74925656E+01  5.43560741E-02  7.81023969E+00
  23   23   23     Br   35  --   2.35245073E+02  3.42924486E+01 -1.33691240E+00  7.76163782E+00
  24   24   24     Br   35  --   2.37338642E+02  3.69880273E+01 -1.79354985E+00  7.63504321E+00
  25   25   25     Br   35  --   2.19218974E+02  4.89487598E+01  2.19579317E+00  7.65537658E+00
  26   26   26     Br   35  --   2.63359520E+02  3.42443659E+01 -1.69919622E+00  7.68276667E+00
  27   27   27     Br   35  --   2.43168477E+02  3.41571195E+01  8.88465036E-01  7.67593270E+00
  28   28   28     Br   35  --   2.42156404E+02  3.42234415E+01  8.90810961E-01  7.80281215E+00
  29   29   29     Br   35  --   2.63676707E+02  3.70288111E+01  3.45470769E-01  7.77316440E+00
  30   30   30     Br   35  --   2.57159220E+02  3.43077742E+01  1.52849058E+01  7.66205751E+00
  31   31   31     Br   35  --   2.39776241E+02  3.42657999E+01 -1.37203271E+00  7.57022228E+00
  32   32   32     Br   35  --   2.49910974E+02  3.46274829E+01  5.74064811E-01  7.78130578E+00
  33   33   33     Br   35  --   2.31526655E+02  3.55296558E+01  1.25491677E+00  7.53977502E+00
  34   34   34     Br   35  --   2.61908137E+02  3.65107347E+01 -1.98667861E+00  7.78796119E+00
  35   35   35     Br   35  --   2.27790792E+02  3.42945692E+01  9.92765540E-01  7.56729817E+00
  36   36   36     Br   35  --   2.33159941E+02  3.51053156E+01  1.34888054E+00  7.65388798E+00
  37   37   37     Br   35  --   2.38034674E+02  3.46085791E+01  9.55816773E-01  7.64601162E+00
  38   38   38     Br   35  --   2.50497642E+02  3.50506572E+01  9.65441142E-01  7.79446960E+00
  39   39   39     Br   35  --   2.21004296E+02  3.62558206E+01  2.74896629E+00  7.74554389E+00
  40   40   40     Br   35  --   2.41511617E+02  3.60487307E+01 -1.05637026E+00  7.71420481E+00
  41   41   41     Br   35  --   2.48181325E+02  3.46454786E+01  1.85985578E+01  7.80385746E+00
  42   42   42     Br   35  --   2.63111955E+02  3.44326844E+01 -1.11146410E+00  7.60142224E+00
  43   43   43     Ag   47  --   1.51361816E+02  4.48278001E+01 -4.53844382E-02  1.85140073E+01
  44   44   44     Ag   47  --   1.48189766E+02  5.44088927E+01 -2.72510546E+00  1.85323269E+01
  45   45   45     Ba   56  --   1.83072514E+02  5.27868847E+01  2.18541003E+00  8.40515970E+00
  46   46   46     Ba   56  --   1.79053690E+02  5.26650343E+01  5.61817042E+00  8.41661912E+00
  47   47   47     Ba   56  --   1.94913351E+02  5.24883205E+01 -9.28129360E-01  8.40887442E+00
  48   48   48     Ba   56  --   1.83614589E+02  5.29251429E+01  2.49946385E-01  8.41824581E+00
  49   49   49     Ba   56  --   1.86120127E+02  5.31582492E+01 -2.90493800E-01  8.41015906E+00
  50   50   50     Ba   56  --   1.86662144E+02  9.27101288E+01 -3.34117955E+01  8.39847608E+00
  51   51   51     Ba   56  --   1.84303725E+02  5.20538910E+01 -2.89737230E+00  8.40690207E+00
  52   52   52     Ba   56  --   1.97836659E+02  5.38804196E+01 -2.03134697E-01  8.40141782E+00
  53   53   53     Ba   56  --   1.79273122E+02  5.24066435E+01  2.19449513E-01  8.43154826E+00
  54   54   54     Ba   56  --   1.86855190E+02  6.15716155E+01  4.63364287E+00  8.40525457E+00
------------------------------------------------------------------------------------------------
  Sum                            1.13669389E+04  2.11890313E+03 -2.72022405E-11  4.49999996E+02
```

The error bar is the root of the sum of the squares of the two changes in each element's mean. It covers the settings and the choice between these two functionals, and not the choice of how to divide space.

| Element | First run (e) | Lighter settings (e) | HSE06 (e) | ± |
| --- | --- | --- | --- | --- |
| Ba | +1.580 | +1.585 | +1.590 | 0.007 |
| Mg | +1.663 | +1.662 | +1.650 | 0.013 |
| Zn | +1.032 | +1.031 | +1.045 | 0.013 |
| Fe | +1.472 | +1.477 | +1.464 | 0.014 |
| Ag | +0.476 | +0.479 | +0.477 | 0.003 |
| Br | -0.697 | -0.699 | -0.699 | 0.002 |

Hirshfeld's rule divides space otherwise. It shares the density at each point among the atoms in proportion to their free, neutral densities, and usually gives smaller charges. Here it was applied to the smooth valence density of the first run.

```
* Integrated atomic properties
# Integrable properties 1 to 4
# Id   cp   ncp   Name  Z   mult     Volume            Pop             Lap          electrons
  1    1    1      Mg   12  --   1.49079409E+02  1.15728773E+01  2.29585513E+00  1.71456643E+00
  2    2    2      Mg   12  --   1.50531553E+02  1.16904679E+01  2.18853412E+00  1.70170975E+00
  3    3    3      Fe   26  --   1.45121380E+02  2.47386220E+01  1.41855547E+00  1.56170451E+01
  4    4    4      Fe   26  --   1.46389684E+02  2.55684088E+01  1.41142614E+00  1.56087026E+01
  5    5    5      Zn   30  --   1.34226143E+02  2.88787449E+01  5.61832018E-01  1.16478236E+01
  6    6    6      Zn   30  --   1.43572649E+02  2.96266557E+01  5.86960904E-01  1.16586161E+01
  7    7    7      Br   35  --   1.93952077E+02  3.42839068E+01 -1.06140049E+00  7.10902537E+00
  8    8    8      Br   35  --   1.88706123E+02  3.43689691E+01 -1.06224271E+00  7.15274593E+00
  9    9    9      Br   35  --   2.01651782E+02  3.44650914E+01 -1.23114480E+00  7.16339294E+00
  10   10   10     Br   35  --   1.86536824E+02  3.40146624E+01 -1.04559221E+00  7.11151662E+00
  11   11   11     Br   35  --   1.82232556E+02  3.38066968E+01 -1.39798693E+00  7.17655124E+00
  12   12   12     Br   35  --   1.88924093E+02  3.37204866E+01 -1.16724021E+00  7.15043221E+00
  13   13   13     Br   35  --   1.88561150E+02  3.53696188E+01 -9.46870811E-01  7.14184214E+00
  14   14   14     Br   35  --   1.92746513E+02  3.39320835E+01 -1.38244154E+00  7.17327214E+00
  15   15   15     Br   35  --   2.03437576E+02  3.42264557E+01 -6.99831630E-01  7.08465945E+00
  16   16   16     Br   35  --   1.95269833E+02  3.47761724E+01 -1.35411109E+00  7.19045267E+00
  17   17   17     Br   35  --   1.76959088E+02  3.57561644E+01 -1.19085680E+00  7.09217775E+00
  18   18   18     Br   35  --   1.80775458E+02  3.37037830E+01 -1.18270997E+00  7.10812327E+00
  19   19   19     Br   35  --   1.91735413E+02  3.38691244E+01 -1.20191170E+00  7.18719169E+00
  20   20   20     Br   35  --   1.95834475E+02  3.40419376E+01 -8.69471366E-01  7.13992516E+00
  21   21   21     Br   35  --   1.80559217E+02  3.52121863E+01 -9.36072789E-01  7.13983652E+00
  22   22   22     Br   35  --   2.00091409E+02  3.58150766E+01 -1.29644768E+00  7.17341580E+00
  23   23   23     Br   35  --   1.84013213E+02  3.43961451E+01 -1.29420314E+00  7.20647841E+00
  24   24   24     Br   35  --   1.86900121E+02  3.48722899E+01 -1.07282426E+00  7.09298625E+00
  25   25   25     Br   35  --   1.74526608E+02  3.46472941E+01 -1.21775754E+00  7.08880509E+00
  26   26   26     Br   35  --   2.03533506E+02  3.55197573E+01 -9.38976428E-01  7.20656016E+00
  27   27   27     Br   35  --   1.88996631E+02  3.37060323E+01 -1.09307493E+00  7.11866446E+00
  28   28   28     Br   35  --   1.83527893E+02  3.38655841E+01 -1.38563364E+00  7.12754661E+00
  29   29   29     Br   35  --   1.99089531E+02  3.61962998E+01 -1.28384850E+00  7.21719060E+00
  30   30   30     Br   35  --   1.99322069E+02  3.43191748E+01 -9.91363121E-01  7.13725451E+00
  31   31   31     Br   35  --   1.92342750E+02  3.58227440E+01 -6.80566729E-01  7.11785694E+00
  32   32   32     Br   35  --   1.89108816E+02  3.44261015E+01 -1.35064167E+00  7.18154440E+00
  33   33   33     Br   35  --   1.90575027E+02  3.47562964E+01 -8.99788692E-01  7.06529883E+00
  34   34   34     Br   35  --   1.95771291E+02  3.44851126E+01 -1.34971017E+00  7.19213069E+00
  35   35   35     Br   35  --   1.85734183E+02  3.67001181E+01 -8.33508098E-01  7.07594532E+00
  36   36   36     Br   35  --   1.83073274E+02  3.47087855E+01 -1.16024629E+00  7.09227960E+00
  37   37   37     Br   35  --   1.89530092E+02  3.39632563E+01 -9.30182866E-01  7.13634147E+00
  38   38   38     Br   35  --   1.92295719E+02  3.70297246E+01 -1.24691694E+00  7.17569384E+00
  39   39   39     Br   35  --   1.74158030E+02  3.80276219E+01 -1.19199837E+00  7.14941752E+00
  40   40   40     Br   35  --   1.89499860E+02  3.38784007E+01 -1.12197765E+00  7.18263464E+00
  41   41   41     Br   35  --   1.85373188E+02  3.37858572E+01 -1.42784984E+00  7.14700709E+00
  42   42   42     Br   35  --   2.05748620E+02  3.55025801E+01 -1.01261092E+00  7.08365197E+00
  43   43   43     Ag   47  --   1.73373700E+02  4.51448070E+01 -9.53120592E-03  1.87747433E+01
  44   44   44     Ag   47  --   1.70299985E+02  4.52339304E+01 -5.51834353E-02  1.87867066E+01
  45   45   45     Ba   56  --   3.19013533E+02  1.17883530E+02  3.29805755E+00  9.75480276E+00
  46   46   46     Ba   56  --   3.20003310E+02  5.40492014E+01  3.32546153E+00  9.77591288E+00
  47   47   47     Ba   56  --   3.45431150E+02  5.49701959E+01  3.08304606E+00  9.69541464E+00
  48   48   48     Ba   56  --   3.27740293E+02  5.42328442E+01  3.16924451E+00  9.74329823E+00
  49   49   49     Ba   56  --   3.28441267E+02  5.62245286E+01  3.15579754E+00  9.73669636E+00
  50   50   50     Ba   56  --   3.36968040E+02  5.42148624E+01  3.26688799E+00  9.73923378E+00
  51   51   51     Ba   56  --   3.32552060E+02  5.60152008E+01  3.30214616E+00  9.75831683E+00
  52   52   52     Ba   56  --   3.53416076E+02  5.54104023E+01  3.05959943E+00  9.68238223E+00
  53   53   53     Ba   56  --   3.20940938E+02  5.39537008E+01  3.22384320E+00  9.77328515E+00
  54   54   54     Ba   56  --   3.28743743E+02  5.43169457E+01  3.22747942E+00  9.74089451E+00
------------------------------------------------------------------------------------------------
  Sum                            1.13669389E+04  2.08569752E+03 -1.41447254E-09  4.50000000E+02
```

critic2 took 67.2 s, reading the grids included, with 16 threads (Intel(R) Xeon(R) Processor).

| Element | Valence | Mean N | Hirshfeld charge (e) | Bader charge (e) |
| --- | --- | --- | --- | --- |
| Ba | 10 | 9.740 | +0.260 | +1.580 |
| Mg | 2 | 1.708 | +0.292 | +1.663 |
| Zn | 12 | 11.653 | +0.347 | +1.032 |
| Fe | 16 | 15.613 | +0.387 | +1.472 |
| Ag | 19 | 18.781 | +0.219 | +0.476 |
| Br | 7 | 7.141 | -0.141 | -0.697 |

The nominal charges are oxidation states that were assumed with the composition, and not calculated, so they need not be this structure's. Against them the mean Bader charges are Ba +1.58 for +2 (79%), Mg +1.66 for +2 (83%), Zn +1.03 for +2 (52%), Fe +1.47 for +2 (74%), Ag +0.48 for +2 (24%) and Br -0.70 for -1 (70%).

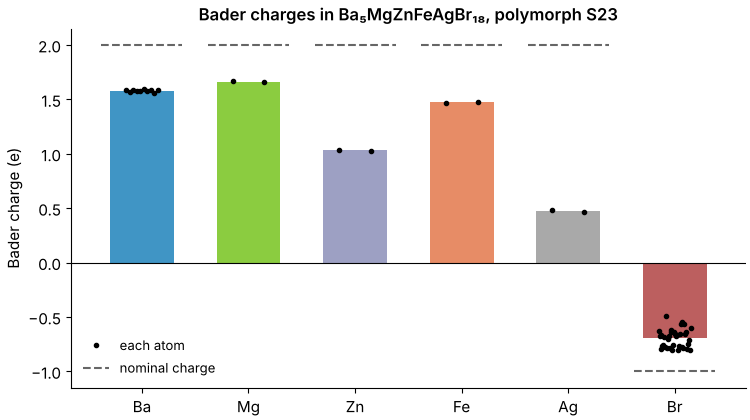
The Bader charge of each atom (dots) and each element's mean (bars), with the assumed nominal charges (dashed).

Neighbours are pairs with no third atom in the sphere that they span, and within 1.2 times either atom's nearest distance, with each distance scaled by the two covalent radii. A contact with under a fifth of the density of the densest one between the same elements is left out, as is one whose line dips twice. Along each pair's straight line the density of all electrons was interpolated, and its least value found. That lies close to the bond critical point of an unbent bond. It is low where closed shells touch, and higher where electrons are shared. Its place divides the distance into two radii.

| Pair | Distance (Å) | In the cell | Least density (e/Å³) | First radius (Å) | Second radius (Å) |
| --- | --- | --- | --- | --- | --- |
| Fe1–Br9 | 2.303 | 1 | 0.590 | 1.04 | 1.27 |
| Fe2–Br27 | 2.343 | 1 | 0.547 | 1.05 | 1.29 |
| Fe2–Br36 | 2.425 | 1 | 0.472 | 1.07 | 1.36 |
| Fe1–Br1 | 2.470 | 1 | 0.431 | 1.09 | 1.38 |
| Fe1–Br18 | 2.492 | 1 | 0.413 | 1.10 | 1.40 |
| Fe2–Br30 | 2.498 | 1 | 0.406 | 1.10 | 1.40 |
| Fe2–Br19 | 2.532 | 1 | 0.380 | 1.11 | 1.42 |
| Fe1–Br11 | 2.555 | 1 | 0.358 | 1.12 | 1.43 |
| Fe1–Br12 | 2.562 | 1 | 0.355 | 1.13 | 1.43 |
| Fe2–Br29 | 2.571 | 1 | 0.351 | 1.13 | 1.44 |
| Zn1–Br14 | 2.382 | 1 | 0.468 | 1.05 | 1.33 |
| Zn2–Br31 | 2.393 | 1 | 0.459 | 1.05 | 1.34 |
| Zn2–Br25 | 2.407 | 1 | 0.444 | 1.06 | 1.35 |
| Zn1–Br4 | 2.421 | 1 | 0.433 | 1.07 | 1.36 |
| Zn2–Br24 | 2.422 | 1 | 0.427 | 1.07 | 1.36 |
| Zn1–Br21 | 2.468 | 1 | 0.394 | 1.09 | 1.38 |
| Zn2–Br29 | 2.478 | 1 | 0.382 | 1.09 | 1.39 |
| Zn1–Br15 | 2.480 | 1 | 0.380 | 1.09 | 1.39 |
| Ag1–Br7 | 2.618 | 1 | 0.362 | 1.26 | 1.36 |
| Ag2–Br20 | 2.629 | 1 | 0.353 | 1.26 | 1.37 |
| Ag1–Br2 | 2.637 | 1 | 0.349 | 1.27 | 1.37 |
| Ag2–Br25 | 2.650 | 1 | 0.336 | 1.27 | 1.38 |
| Ag2–Br33 | 2.793 | 1 | 0.251 | 1.34 | 1.45 |
| Ag2–Br34 | 2.802 | 1 | 0.253 | 1.34 | 1.46 |
| Ag1–Br15 | 2.901 | 1 | 0.203 | 1.39 | 1.51 |
| Ag1–Br6 | 2.921 | 1 | 0.202 | 1.40 | 1.52 |
| Mg2–Br3 | 2.534 | 1 | 0.217 | 0.94 | 1.60 |
| Mg2–Br32 | 2.548 | 1 | 0.205 | 0.97 | 1.58 |
| Mg2–Br22 | 2.562 | 1 | 0.199 | 0.95 | 1.61 |
| Mg1–Br7 | 2.595 | 1 | 0.184 | 0.96 | 1.63 |
| Mg1–Br6 | 2.596 | 1 | 0.184 | 0.96 | 1.64 |
| Mg1–Br13 | 2.606 | 1 | 0.184 | 0.96 | 1.64 |
| Mg1–Br16 | 2.616 | 1 | 0.177 | 0.97 | 1.65 |
| Mg2–Br33 | 2.680 | 1 | 0.153 | 0.99 | 1.69 |
| Mg1–Br11 | 2.748 | 1 | 0.130 | 1.02 | 1.73 |
| Mg2–Br35 | 2.764 | 1 | 0.126 | 1.02 | 1.74 |
| Ba4–Br17 | 3.131 | 1 | 0.177 | 1.53 | 1.60 |
| Ba1–Br17 | 3.132 | 1 | 0.177 | 1.53 | 1.60 |
| Ba3–Br17 | 3.143 | 1 | 0.174 | 1.54 | 1.60 |
| Ba7–Br23 | 3.144 | 1 | 0.174 | 1.54 | 1.60 |
| Ba2–Br5 | 3.184 | 1 | 0.159 | 1.56 | 1.62 |
| Ba2–Br7 | 3.193 | 1 | 0.157 | 1.56 | 1.63 |
| Ba9–Br34 | 3.216 | 1 | 0.153 | 1.58 | 1.64 |
| Ba6–Br20 | 3.223 | 1 | 0.149 | 1.58 | 1.64 |
| Ba8–Br33 | 3.223 | 1 | 0.150 | 1.58 | 1.64 |
| Ba2–Br33 | 3.230 | 1 | 0.146 | 1.58 | 1.65 |
| Ba1–Br13 | 3.232 | 1 | 0.149 | 1.58 | 1.65 |
| Ba4–Br10 | 3.236 | 1 | 0.145 | 1.59 | 1.65 |
| Ba9–Br35 | 3.252 | 1 | 0.140 | 1.59 | 1.66 |
| Ba8–Br5 | 3.254 | 1 | 0.141 | 1.59 | 1.66 |
| Ba9–Br23 | 3.256 | 1 | 0.139 | 1.60 | 1.66 |
| Ba10–Br23 | 3.264 | 1 | 0.140 | 1.60 | 1.66 |
| Ba2–Br3 | 3.269 | 1 | 0.138 | 1.60 | 1.67 |
| Ba7–Br15 | 3.280 | 1 | 0.135 | 1.61 | 1.67 |
| Ba9–Br32 | 3.284 | 1 | 0.134 | 1.61 | 1.67 |
| Ba9–Br28 | 3.286 | 1 | 0.132 | 1.61 | 1.68 |
| Ba6–Br35 | 3.289 | 1 | 0.131 | 1.61 | 1.68 |
| Ba8–Br24 | 3.296 | 1 | 0.128 | 1.62 | 1.68 |
| Ba3–Br28 | 3.300 | 1 | 0.130 | 1.62 | 1.68 |
| Ba3–Br26 | 3.302 | 1 | 0.130 | 1.62 | 1.68 |
| Ba7–Br13 | 3.305 | 1 | 0.127 | 1.62 | 1.69 |
| Ba10–Br26 | 3.305 | 1 | 0.128 | 1.62 | 1.69 |
| Ba4–Br5 | 3.309 | 1 | 0.126 | 1.62 | 1.69 |
| Ba2–Br1 | 3.314 | 1 | 0.122 | 1.62 | 1.69 |
| Ba10–Br34 | 3.316 | 1 | 0.123 | 1.62 | 1.69 |
| Ba4–Br8 | 3.320 | 1 | 0.123 | 1.63 | 1.69 |
| Ba10–Br28 | 3.321 | 1 | 0.125 | 1.63 | 1.69 |
| Ba8–Br35 | 3.323 | 1 | 0.120 | 1.63 | 1.69 |
| Ba5–Br8 | 3.328 | 1 | 0.123 | 1.63 | 1.70 |
| Ba5–Br10 | 3.331 | 1 | 0.121 | 1.63 | 1.70 |
| Ba1–Br2 | 3.335 | 1 | 0.118 | 1.63 | 1.70 |
| Ba3–Br19 | 3.335 | 1 | 0.118 | 1.63 | 1.70 |
| Ba9–Br20 | 3.337 | 1 | 0.118 | 1.64 | 1.70 |
| Ba6–Br31 | 3.338 | 1 | 0.119 | 1.64 | 1.70 |
| Ba3–Br2 | 3.339 | 1 | 0.121 | 1.64 | 1.70 |
| Ba5–Br16 | 3.343 | 1 | 0.120 | 1.64 | 1.70 |
| Ba5–Br14 | 3.343 | 1 | 0.116 | 1.64 | 1.70 |
| Ba4–Br16 | 3.347 | 1 | 0.114 | 1.64 | 1.71 |
| Ba6–Br1 | 3.347 | 1 | 0.114 | 1.64 | 1.71 |
| Ba7–Br19 | 3.347 | 1 | 0.112 | 1.64 | 1.71 |
| Ba10–Br32 | 3.349 | 1 | 0.112 | 1.64 | 1.71 |
| Ba5–Br12 | 3.354 | 1 | 0.115 | 1.64 | 1.71 |
| Ba7–Br21 | 3.361 | 1 | 0.113 | 1.65 | 1.71 |
| Ba3–Br15 | 3.365 | 1 | 0.111 | 1.65 | 1.72 |
| Ba1–Br19 | 3.374 | 1 | 0.107 | 1.65 | 1.72 |
| Ba5–Br5 | 3.374 | 1 | 0.111 | 1.65 | 1.72 |
| Ba1–Br6 | 3.392 | 1 | 0.104 | 1.66 | 1.73 |
| Ba5–Br3 | 3.394 | 1 | 0.107 | 1.66 | 1.73 |
| Ba6–Br12 | 3.399 | 1 | 0.105 | 1.67 | 1.73 |
| Ba2–Br8 | 3.405 | 1 | 0.102 | 1.67 | 1.74 |
| Ba4–Br2 | 3.407 | 1 | 0.101 | 1.67 | 1.74 |
| Ba8–Br34 | 3.409 | 1 | 0.102 | 1.67 | 1.74 |
| Ba10–Br30 | 3.409 | 1 | 0.100 | 1.67 | 1.74 |
| Ba6–Br22 | 3.413 | 1 | 0.101 | 1.67 | 1.74 |
| Ba5–Br22 | 3.425 | 1 | 0.100 | 1.68 | 1.75 |
| Ba9–Br26 | 3.425 | 1 | 0.099 | 1.68 | 1.75 |
| Ba4–Br14 | 3.443 | 1 | 0.096 | 1.69 | 1.76 |
| Ba10–Br4 | 3.443 | 1 | 0.095 | 1.69 | 1.76 |
| Ba1–Br4 | 3.446 | 1 | 0.095 | 1.69 | 1.76 |
| Ba8–Br22 | 3.452 | 1 | 0.092 | 1.69 | 1.76 |
| Ba8–Br10 | 3.463 | 1 | 0.093 | 1.70 | 1.77 |
| Ba7–Br25 | 3.482 | 1 | 0.084 | 1.71 | 1.78 |
| Ba2–Br31 | 3.498 | 1 | 0.085 | 1.71 | 1.78 |
| Ba8–Br8 | 3.507 | 1 | 0.088 | 1.72 | 1.79 |
| Ba3–Br21 | 3.515 | 1 | 0.081 | 1.72 | 1.79 |
| Ba1–Br11 | 3.524 | 1 | 0.081 | 1.73 | 1.80 |
| Ba7–Br6 | 3.525 | 1 | 0.082 | 1.73 | 1.80 |
| Ba1–Br30 | 3.531 | 1 | 0.079 | 1.73 | 1.80 |
| Ba6–Br24 | 3.543 | 1 | 0.074 | 1.74 | 1.81 |
| Ba3–Br27 | 3.544 | 1 | 0.078 | 1.74 | 1.81 |
| Ba7–Br30 | 3.548 | 1 | 0.072 | 1.74 | 1.81 |
| Ba10–Br21 | 3.564 | 1 | 0.076 | 1.75 | 1.82 |
| Ba7–Br26 | 3.571 | 1 | 0.074 | 1.75 | 1.82 |
| Ba2–Br12 | 3.574 | 1 | 0.069 | 1.75 | 1.82 |
| Ba2–Br18 | 3.579 | 1 | 0.071 | 1.75 | 1.83 |
| Ba9–Br27 | 3.592 | 1 | 0.063 | 1.76 | 1.83 |
| Ba6–Br36 | 3.596 | 1 | 0.070 | 1.76 | 1.83 |
| Ba4–Br9 | 3.642 | 1 | 0.058 | 1.78 | 1.86 |
| Ba9–Br36 | 3.689 | 1 | 0.056 | 1.81 | 1.88 |
| Ba1–Br18 | 3.745 | 1 | 0.052 | 1.80 | 1.95 |
| Ba5–Br11 | 3.753 | 1 | 0.050 | 1.84 | 1.91 |
| Ba6–Br29 | 3.760 | 1 | 0.051 | 1.80 | 1.96 |
| Ba4–Br18 | 3.777 | 1 | 0.048 | 1.81 | 1.96 |
| Ba6–Br10 | 3.867 | 1 | 0.041 | 1.86 | 2.01 |
| Ba1–Br28 | 3.912 | 1 | 0.037 | 1.88 | 2.03 |
| Ba1–Ag1 | 3.980 | 1 | 0.038 | 1.95 | 2.03 |
| Ba10–Ag2 | 3.999 | 1 | 0.034 | 1.96 | 2.04 |
| Ba9–Ag2 | 4.014 | 1 | 0.041 | 1.97 | 2.05 |
| Ba3–Ba9 | 4.573 | 1 | 0.021 | 2.29 | 2.29 |

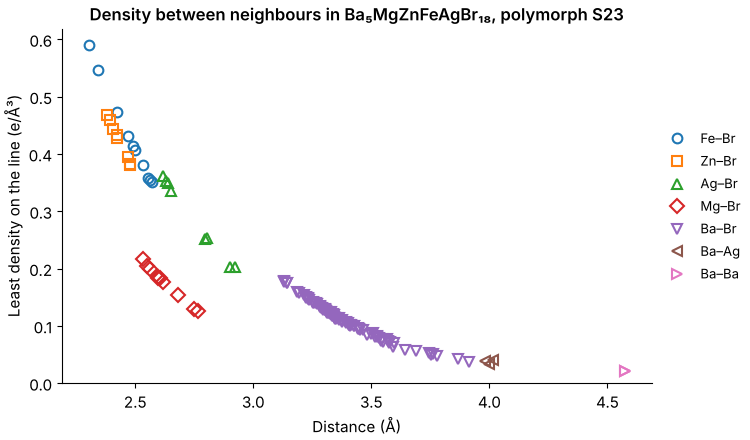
The least electron density on the straight line between each pair of neighbours, against their distance.

This is the density in e/Å³ along the densest contact of each pair of elements, against the share of the way from the first atom to the second.

| Share | Fe–Br, 2.30 Å | Zn–Br, 2.38 Å | Ag–Br, 2.62 Å | Mg–Br, 2.53 Å | Ba–Br, 3.13 Å | Ba–Ag, 4.01 Å | Ba–Ba, 4.57 Å |
| --- | --- | --- | --- | --- | --- | --- | --- |
| 0.15 | 21 | 27.2 | 17.5 | 9.02 | 14 | 4.39 | 2.68 |
| 0.20 | 10.3 | 9.64 | 9.97 | 2.85 | 3.72 | 1.68 | 1.13 |
| 0.25 | 4.39 | 3.4 | 4.53 | 0.927 | 1.79 | 0.808 | 0.459 |
| 0.30 | 1.92 | 1.38 | 1.97 | 0.367 | 1.03 | 0.352 | 0.17 |
| 0.35 | 0.987 | 0.714 | 0.924 | 0.227 | 0.568 | 0.148 | 0.0654 |
| 0.40 | 0.664 | 0.505 | 0.513 | 0.225 | 0.316 | 0.0695 | 0.0326 |
| 0.45 | 0.59 | 0.469 | 0.376 | 0.278 | 0.203 | 0.0444 | 0.0232 |
| 0.50 | 0.637 | 0.521 | 0.371 | 0.369 | 0.178 | 0.0408 | 0.0211 |
| 0.55 | 0.766 | 0.645 | 0.449 | 0.503 | 0.218 | 0.0486 | 0.023 |
| 0.60 | 0.964 | 0.837 | 0.608 | 0.7 | 0.319 | 0.068 | 0.0325 |
| 0.65 | 1.24 | 1.11 | 0.857 | 0.972 | 0.501 | 0.113 | 0.0663 |
| 0.70 | 1.67 | 1.51 | 1.22 | 1.35 | 0.799 | 0.229 | 0.172 |
| 0.75 | 2.8 | 2.46 | 1.86 | 2.06 | 1.25 | 0.578 | 0.465 |
| 0.80 | 7.68 | 6.48 | 4.13 | 4.81 | 2.14 | 1.8 | 1.14 |
| 0.85 | 29.9 | 25.9 | 16.9 | 19.7 | 6.99 | 6.28 | 2.68 |

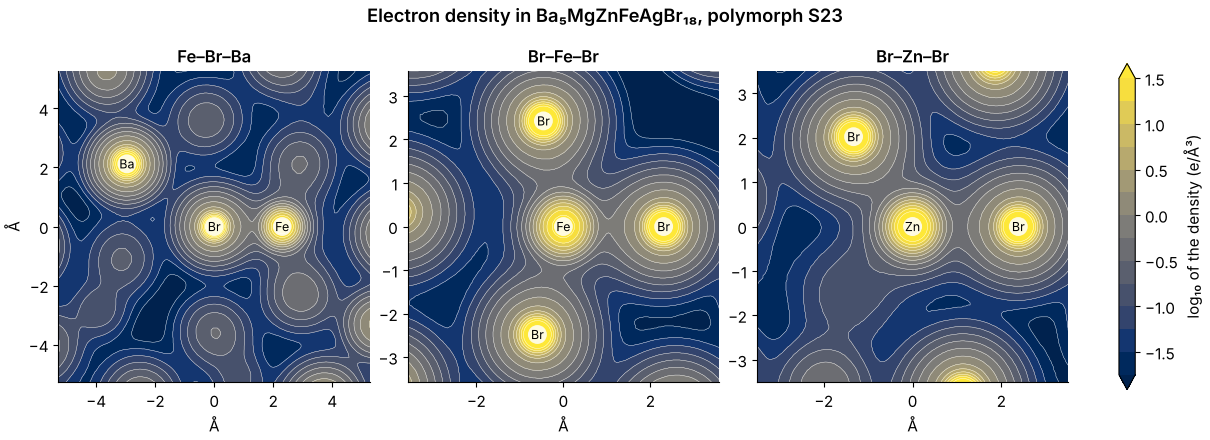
The density of all electrons in planes through Fe–Br–Ba, Br–Fe–Br and Br–Zn–Br, with contours a quarter of a decade apart. Atoms within 0.35 Å of a plane are labelled.

The electron localisation function, ELF, is near 1 where electrons pair, 0.5 in a uniform gas, and near 0 between closed shells. It was found from the smooth valence orbitals, as the mean of the two spins', on a grid of 60×60×112 points, so it is only qualitative near a nucleus, and means nothing inside the cores. These are its values along the same lines.

| Share | Fe–Br | Zn–Br | Ag–Br | Mg–Br | Ba–Br | Ba–Ag | Ba–Ba |
| --- | --- | --- | --- | --- | --- | --- | --- |
| 0.25 | 0.53 | 0.09 | 0.57 | 0.29 | 0.90 | 0.87 | 0.80 |
| 0.30 | 0.35 | 0.16 | 0.44 | 0.52 | 0.87 | 0.72 | 0.47 |
| 0.35 | 0.21 | 0.18 | 0.27 | 0.69 | 0.75 | 0.31 | 0.09 |
| 0.40 | 0.23 | 0.20 | 0.15 | 0.78 | 0.41 | 0.06 | 0.02 |
| 0.45 | 0.37 | 0.33 | 0.14 | 0.83 | 0.15 | 0.02 | 0.01 |
| 0.50 | 0.57 | 0.59 | 0.27 | 0.86 | 0.14 | 0.03 | 0.01 |
| 0.55 | 0.74 | 0.77 | 0.55 | 0.87 | 0.36 | 0.05 | 0.01 |
| 0.60 | 0.82 | 0.84 | 0.77 | 0.88 | 0.70 | 0.08 | 0.02 |
| 0.65 | 0.84 | 0.85 | 0.85 | 0.88 | 0.84 | 0.11 | 0.10 |
| 0.70 | 0.82 | 0.84 | 0.86 | 0.87 | 0.88 | 0.17 | 0.50 |
| 0.75 | 0.77 | 0.80 | 0.84 | 0.83 | 0.89 | 0.28 | 0.81 |

| Pair | Mean ELF where the density is least |
| --- | --- |
| Fe–Br | 0.35 |
| Zn–Br | 0.27 |
| Ag–Br | 0.16 |
| Mg–Br | 0.66 |
| Ba–Br | 0.08 |
| Ba–Ag | 0.02 |
| Ba–Ba | 0.01 |

Only the outer shell of Mg counts in this ELF, which raises it beside that element even where a bond is ionic. A high value there doesn't show covalent bonding.

Its maxima above 0.6 that lie over 0.45 Å from every nucleus mark bonding pairs, lone pairs, or the closed outer shell of an anion or a cation. One this close to a heavy atom can lie inside its core. In a void with almost no density the function is unreliable. Those over 0.5 Å beyond the nearest atom's covalent radius aren't listed. This is the highest beside each site.

| Nearest site | ELF | Fractional position | Distance (Å) | Next nearest | Its distance (Å) |
| --- | --- | --- | --- | --- | --- |
| Ba4 | 0.91 | 0.217 0.800 0.768 | 0.86 | Br17 | 2.82 |
| Ba3 | 0.91 | 0.300 0.650 0.518 | 0.84 | Br17 | 2.90 |
| Br29 | 0.91 | 0.900 0.017 0.188 | 0.87 | Zn2 | 2.77 |
| Ba8 | 0.91 | 0.350 0.667 0.027 | 0.82 | Br33 | 3.01 |
| Ba2 | 0.91 | 0.583 0.233 0.964 | 0.84 | Br31 | 2.90 |
| Ba10 | 0.91 | 0.783 0.800 0.339 | 0.86 | Br30 | 2.95 |
| Ba1 | 0.91 | 0.067 0.150 0.562 | 0.82 | Br19 | 2.86 |
| Ba9 | 0.91 | 0.233 0.800 0.268 | 0.86 | Br36 | 2.83 |
| Ba6 | 0.91 | 0.050 0.150 0.062 | 0.80 | Br31 | 2.77 |
| Ba7 | 0.91 | 0.533 0.200 0.473 | 0.81 | Br6 | 2.73 |
| Ba5 | 0.91 | 0.817 0.817 0.830 | 0.87 | Br11 | 2.90 |
| Br25 | 0.91 | 0.717 0.383 0.295 | 0.82 | Zn2 | 2.77 |
| Br7 | 0.91 | 0.733 0.333 0.768 | 0.79 | Ag1 | 2.93 |
| Br14 | 0.91 | 0.850 0.533 0.714 | 0.79 | Zn1 | 2.63 |
| Br36 | 0.91 | 0.317 0.133 0.295 | 0.90 | Fe2 | 2.88 |
| Br31 | 0.91 | 0.850 0.350 0.107 | 0.82 | Zn2 | 2.71 |
| Br30 | 0.91 | 0.917 0.100 0.455 | 0.85 | Ba1 | 2.69 |
| Br27 | 0.91 | 0.950 0.400 0.304 | 0.85 | Fe2 | 2.67 |
| Br11 | 0.91 | 0.967 0.967 0.705 | 0.85 | Ba1 | 2.95 |
| Br3 | 0.91 | 0.950 0.500 0.955 | 0.85 | Mg2 | 2.90 |
| Br1 | 0.90 | 0.267 0.333 0.973 | 0.87 | Fe1 | 2.83 |
| Br18 | 0.90 | 0.367 0.150 0.804 | 0.86 | Ba2 | 2.76 |
| Br19 | 0.90 | 0.200 0.200 0.491 | 0.85 | Ba1 | 2.53 |
| Br4 | 0.90 | 0.700 0.883 0.571 | 0.85 | Mg1 | 2.41 |
| Br24 | 0.90 | 0.450 0.117 0.071 | 0.84 | Zn2 | 2.66 |
| Br9 | 0.90 | 0.983 0.400 0.804 | 0.78 | Fe1 | 2.69 |
| Br13 | 0.90 | 0.833 0.317 0.616 | 0.86 | Mg1 | 3.10 |
| Br12 | 0.90 | 0.833 0.167 0.911 | 0.83 | Ba2 | 2.79 |
| Br21 | 0.90 | 0.850 0.567 0.446 | 0.88 | Ba10 | 2.72 |
| Br15 | 0.90 | 0.483 0.550 0.562 | 0.87 | Ba3 | 2.58 |
| Br6 | 0.90 | 0.450 0.117 0.545 | 0.87 | Ba7 | 2.67 |
| Br16 | 0.90 | 0.533 0.767 0.670 | 0.85 | Mg1 | 2.92 |
| Br20 | 0.90 | 0.200 0.450 0.116 | 0.80 | Ag2 | 2.88 |
| Br33 | 0.90 | 0.567 0.417 0.036 | 0.84 | Ba2 | 2.45 |
| Br2 | 0.90 | 0.167 0.450 0.679 | 0.82 | Ba4 | 2.90 |
| Br32 | 0.90 | 0.850 0.567 0.232 | 0.84 | Mg2 | 2.99 |
| Br22 | 0.90 | 0.700 0.883 0.054 | 0.84 | Ba8 | 2.90 |
| Br35 | 0.90 | 0.167 0.733 0.071 | 0.84 | Ba8 | 2.60 |
| Br23 | 0.89 | 0.467 0.883 0.429 | 0.82 | Br6 | 3.35 |
| Br26 | 0.89 | 0.417 0.450 0.348 | 0.85 | Ag2 | 3.04 |
| Br28 | 0.89 | 0.133 0.883 0.446 | 0.86 | Ba1 | 3.19 |
| Br34 | 0.89 | 0.450 0.783 0.223 | 0.87 | Ba9 | 2.45 |
| Br8 | 0.89 | 0.467 0.467 0.875 | 0.84 | Ba2 | 2.62 |
| Br5 | 0.89 | 0.433 0.900 0.866 | 0.84 | Ba4 | 2.52 |
| Br10 | 0.89 | 0.150 0.900 0.893 | 0.83 | Ba4 | 3.05 |
| Br17 | 0.89 | 0.050 0.750 0.607 | 0.87 | Zn1 | 2.52 |
| Ag2 | 0.63 | 0.500 0.467 0.170 | 0.54 | Br33 | 2.26 |
| Ag1 | 0.62 | 0.500 0.333 0.696 | 0.52 | Br7 | 2.13 |

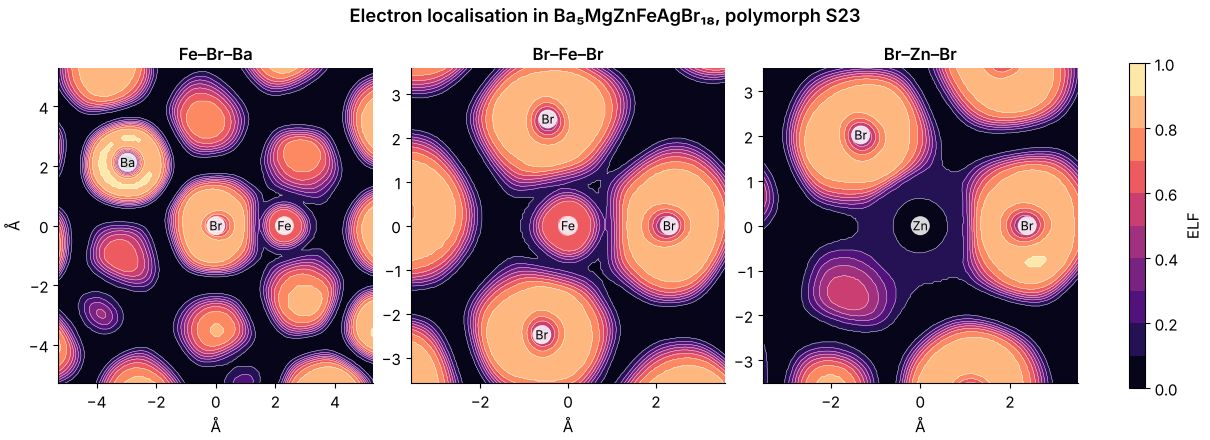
The electron localisation function of the valence electrons in planes through Fe–Br–Ba, Br–Fe–Br and Br–Zn–Br. Atoms within 0.35 Å of a plane are labelled, and values inside their cores mean nothing. Any specks or ragged edges where the density is low are numerical noise.

VASP averages an electron's electrostatic energy in the smooth density over a small sphere round each nucleus. Between atoms of one element, a lower energy tends to bind the core electrons more tightly. It isn't a core level, which also feels exchange and correlation, and the true shape of the atom's own shells inside its sphere. So calculated core levels can split by more or less. These are VASP's values in eV, with the atoms in order of atomic number.

```
 average (electrostatic) potential at core
       1 -42.7620       2 -42.7186       3 -96.8408       4 -97.2140       5 -71.6502
       6 -71.8317       7 -67.9657       8 -67.7296       9 -67.3591      10 -68.0020
      11 -67.4006      12 -67.4915      13 -67.6299      14 -67.4702      15 -67.8860
      16 -67.3702      17 -68.0907      18 -67.9906      19 -67.3201      20 -67.7276
      21 -67.8933      22 -67.4044      23 -67.3892      24 -67.9802      25 -68.3526
      26 -67.2850      27 -68.0334      28 -67.7622      29 -67.0874      30 -67.9116
      31 -68.2109      32 -67.5137      33 -68.3706      34 -67.4095      35 -68.4444
      36 -68.2942      37 -67.8604      38 -67.5025      39 -67.7424      40 -67.4499
      41 -67.7465      42 -68.1696      43 -95.8842      44 -95.9001      45 -90.5396
      46 -90.2114      47 -90.6359      48 -90.3534      49 -90.4117      50 -90.6862
      51 -90.4971      52 -90.6197      53 -90.2167      54 -90.5846
```

| Site | Energy at the core (eV) | Below the element's mean (eV) | Madelung potential of the Bader charges (V) | Of the nominal charges (V) |
| --- | --- | --- | --- | --- |
| Ba1 | -90.540 | +0.06 | -10.66 | -13.72 |
| Ba2 | -90.211 | -0.26 | -10.97 | -14.44 |
| Ba3 | -90.636 | +0.16 | -10.41 | -13.55 |
| Ba4 | -90.353 | -0.12 | -10.90 | -14.36 |
| Ba5 | -90.412 | -0.06 | -10.59 | -14.05 |
| Ba6 | -90.686 | +0.21 | -10.54 | -14.31 |
| Ba7 | -90.497 | +0.02 | -10.82 | -13.92 |
| Ba8 | -90.620 | +0.14 | -10.62 | -13.47 |
| Ba9 | -90.217 | -0.26 | -10.58 | -13.50 |
| Ba10 | -90.585 | +0.11 | -10.56 | -13.12 |
| Mg1 | -42.762 | +0.02 | -13.44 | -16.26 |
| Mg2 | -42.719 | -0.02 | -13.24 | -16.35 |
| Zn1 | -71.650 | -0.09 | -9.94 | -16.67 |
| Zn2 | -71.832 | +0.09 | -9.47 | -16.05 |
| Fe1 | -96.841 | -0.19 | -12.25 | -18.92 |
| Fe2 | -97.214 | +0.19 | -11.61 | -17.99 |
| Ag1 | -95.884 | -0.01 | -5.51 | -13.28 |
| Ag2 | -95.900 | +0.01 | -5.30 | -12.67 |
| Br1 | -67.966 | +0.21 | +5.37 | +7.23 |
| Br2 | -67.730 | -0.03 | +4.84 | +8.96 |
| Br3 | -67.359 | -0.40 | +6.20 | +6.71 |
| Br4 | -68.002 | +0.25 | +5.76 | +8.92 |
| Br5 | -67.401 | -0.36 | +6.26 | +7.42 |
| Br6 | -67.492 | -0.27 | +5.90 | +9.18 |
| Br7 | -67.630 | -0.13 | +5.19 | +8.99 |
| Br8 | -67.470 | -0.29 | +6.16 | +8.32 |
| Br9 | -67.886 | +0.13 | +3.35 | +5.29 |
| Br10 | -67.370 | -0.39 | +6.11 | +6.53 |
| Br11 | -68.091 | +0.33 | +6.80 | +8.30 |
| Br12 | -67.991 | +0.23 | +5.80 | +6.78 |
| Br13 | -67.320 | -0.44 | +6.11 | +7.61 |
| Br14 | -67.728 | -0.03 | +4.14 | +7.38 |
| Br15 | -67.893 | +0.14 | +5.06 | +10.57 |
| Br16 | -67.404 | -0.35 | +6.56 | +8.41 |
| Br17 | -67.389 | -0.37 | +5.99 | +7.88 |
| Br18 | -67.980 | +0.22 | +5.51 | +8.60 |
| Br19 | -68.353 | +0.60 | +6.32 | +8.49 |
| Br20 | -67.285 | -0.47 | +4.60 | +8.63 |
| Br21 | -68.033 | +0.28 | +5.52 | +8.50 |
| Br22 | -67.762 | +0.01 | +7.26 | +8.46 |
| Br23 | -67.087 | -0.67 | +5.52 | +6.79 |
| Br24 | -67.912 | +0.15 | +5.07 | +8.87 |
| Br25 | -68.211 | +0.45 | +4.44 | +10.58 |
| Br26 | -67.514 | -0.24 | +6.37 | +9.09 |
| Br27 | -68.371 | +0.61 | +5.19 | +7.69 |
| Br28 | -67.409 | -0.35 | +6.10 | +6.99 |
| Br29 | -68.444 | +0.69 | +5.46 | +8.78 |
| Br30 | -68.294 | +0.54 | +6.09 | +7.63 |
| Br31 | -67.860 | +0.10 | +5.18 | +8.42 |
| Br32 | -67.502 | -0.25 | +6.58 | +8.48 |
| Br33 | -67.742 | -0.01 | +6.44 | +10.53 |
| Br34 | -67.450 | -0.31 | +5.29 | +9.53 |
| Br35 | -67.746 | -0.01 | +7.10 | +8.27 |
| Br36 | -68.170 | +0.41 | +5.39 | +7.59 |

The Madelung potentials are Ewald sums over point charges at the other nuclei. A higher one binds electrons more tightly, but it leaves out the atom's own charge and the shapes of its neighbours, so it need not follow small shifts. Their energy, E = ½ Σ qV, is -3.87 eV per atom with the Bader charges and -7.68 with the nominal ones.

## Thermal expansion and heat capacity of polymorph S23

The phonons here are calculated in the learned interatomic potential that was used for the structure search.

A harmonic crystal doesn't expand. A real one does because its frequencies change with strain, so that straining it can lower the phonons' free energy at the cost of some elastic energy. Two routes are taken. The first expands to first order about the static structure, which gives every direction. The second finds the least of the free energy over several volumes, which also gives the bulk modulus against temperature, but it keeps the static shape of the cell at each volume. Neither includes the change of frequency that the phonons' own amplitudes bring.

### Polymorph S23

The structure (P1, 54 atoms) was taken from DFT and relaxed again in the learned potential, since phonons need a structure at rest in the forces that are used. Its volume went from 31.193 to 30.775 Å³ per atom, a change of −1.3%, and the furthest that an atom moved within the cell was 0.119 Å. The conventional cell is then a = 9.612, b = 9.697 and c = 18.594 Å, with α = 97.3°, β = 99.7° and γ = 99.7°.

The force constants come from moving each of the 54 atoms of the primitive cell by ±0.02 Å along three axes, in a supercell of 216 atoms whose shortest repeat is 19.4 Å. On a mesh of 8×8×4 wave vectors, which avoids Γ, the frequencies reach 9.59 THz and average 3.12 THz. The lowest is 0.12 THz, so none is imaginary.

The mesh's modes are spread as follows, per atom of the crystal. Each mode is divided among the elements by their shares of its kinetic energy.

| Frequency (THz) | All | Mg | Fe | Zn | Br | Ag | Ba |
| --- | --- | --- | --- | --- | --- | --- | --- |
| 0.00 to 0.32 | 0.0059 | 0.0001 | 0.0001 | 0.0002 | 0.0035 | 0.0003 | 0.0017 |
| 0.32 to 0.64 | 0.0466 | 0.0003 | 0.0008 | 0.0016 | 0.0268 | 0.0047 | 0.0124 |
| 0.64 to 0.96 | 0.1500 | 0.0011 | 0.0018 | 0.0036 | 0.0796 | 0.0285 | 0.0355 |
| 0.96 to 1.28 | 0.1887 | 0.0016 | 0.0027 | 0.0043 | 0.1001 | 0.0233 | 0.0566 |
| 1.28 to 1.60 | 0.2201 | 0.0016 | 0.0030 | 0.0057 | 0.1324 | 0.0115 | 0.0658 |
| 1.60 to 1.92 | 0.2345 | 0.0021 | 0.0039 | 0.0059 | 0.1503 | 0.0072 | 0.0651 |
| 1.92 to 2.24 | 0.2490 | 0.0019 | 0.0033 | 0.0070 | 0.1720 | 0.0042 | 0.0606 |
| 2.24 to 2.56 | 0.2350 | 0.0017 | 0.0031 | 0.0079 | 0.1735 | 0.0029 | 0.0460 |
| 2.56 to 2.88 | 0.2406 | 0.0020 | 0.0028 | 0.0062 | 0.1884 | 0.0024 | 0.0388 |
| 2.88 to 3.20 | 0.2360 | 0.0022 | 0.0029 | 0.0035 | 0.1823 | 0.0020 | 0.0431 |
| 3.20 to 3.52 | 0.2367 | 0.0014 | 0.0045 | 0.0035 | 0.1797 | 0.0022 | 0.0454 |
| 3.52 to 3.84 | 0.1843 | 0.0011 | 0.0044 | 0.0015 | 0.1444 | 0.0013 | 0.0315 |
| 3.84 to 4.16 | 0.1578 | 0.0007 | 0.0022 | 0.0008 | 0.1310 | 0.0027 | 0.0205 |
| 4.16 to 4.48 | 0.0961 | 0.0003 | 0.0003 | 0.0003 | 0.0753 | 0.0012 | 0.0187 |
| 4.48 to 4.80 | 0.0744 | 0.0007 | 0.0002 | 0.0003 | 0.0617 | 0.0012 | 0.0103 |
| 4.80 to 5.12 | 0.0472 | 0.0003 | 0.0004 | 0.0049 | 0.0347 | 0.0062 | 0.0006 |
| 5.12 to 5.44 | 0.0454 | 0.0006 | 0.0008 | 0.0031 | 0.0340 | 0.0065 | 0.0005 |
| 5.44 to 5.76 | 0.0556 | 0.0007 | 0.0014 | 0.0078 | 0.0432 | 0.0021 | 0.0004 |
| 5.76 to 6.08 | 0.0370 | 0.0105 | 0.0007 | 0.0106 | 0.0145 | 0.0003 | 0.0005 |
| 6.08 to 6.40 | 0.0185 | 0.0048 | 0.0020 | 0.0050 | 0.0064 | 0.0000 | 0.0003 |
| 6.40 to 6.72 | 0.0389 | 0.0114 | 0.0112 | 0.0041 | 0.0117 | 0.0003 | 0.0003 |
| 6.72 to 7.04 | 0.0352 | 0.0061 | 0.0157 | 0.0022 | 0.0108 | 0.0001 | 0.0003 |
| 7.04 to 7.36 | 0.0210 | 0.0048 | 0.0016 | 0.0074 | 0.0071 | 0.0000 | 0.0001 |
| 7.36 to 7.68 | 0.0622 | 0.0195 | 0.0126 | 0.0131 | 0.0166 | 0.0000 | 0.0004 |
| 7.68 to 8.00 | 0.0094 | 0.0021 | 0.0044 | 0.0004 | 0.0025 | 0.0000 | 0.0001 |
| 8.00 to 8.31 | 0.0185 | 0.0153 | 0.0006 | 0.0001 | 0.0024 | 0.0000 | 0.0001 |
| 8.31 to 8.63 | 0.0185 | 0.0002 | 0.0120 | 0.0001 | 0.0062 | 0.0000 | 0.0001 |
| 8.95 to 9.27 | 0.0185 | 0.0006 | 0.0112 | 0.0000 | 0.0067 | 0.0000 | 0.0000 |
| 9.27 to 9.59 | 0.0185 | 0.0157 | 0.0004 | 0.0000 | 0.0024 | 0.0000 | 0.0001 |

#### Heat capacity and entropy

With x = hν/kT, a mode adds k·x²eˣ/(eˣ − 1)² to the heat capacity, k[x/(eˣ − 1) − ln(1 − e⁻ˣ)] to the entropy, and hν/2 + kT ln(1 − e⁻ˣ) to the free energy. These are averaged over the mesh, and given per atom. The mean square frequency is 13.15 THz², which corresponds to a Debye temperature of (h/k)·√(5⟨ν²⟩/3) = 225 K.

| T (K) | Free energy (meV) | Energy (meV) | Entropy (k) | Cv (k) | Cv (J/(g K)) |
| --- | --- | --- | --- | --- | --- |
| 0 | 19.36 | 19.36 | 0.0000 | 0.0000 | 0.0000 |
| 30 | 18.91 | 20.30 | 0.5368 | 0.9551 | 0.0901 |
| 40 | 18.30 | 21.29 | 0.8661 | 1.3408 | 0.1266 |
| 50 | 17.41 | 22.58 | 1.1999 | 1.6501 | 0.1558 |
| 75 | 13.97 | 26.74 | 1.9756 | 2.1584 | 0.2037 |
| 100 | 8.98 | 31.72 | 2.6389 | 2.4401 | 0.2303 |
| 125 | 2.68 | 37.17 | 3.2027 | 2.6064 | 0.2460 |
| 150 | −4.76 | 42.91 | 3.6878 | 2.7106 | 0.2559 |
| 200 | −22.44 | 54.87 | 4.4856 | 2.8268 | 0.2668 |
| 250 | −43.19 | 67.19 | 5.1234 | 2.8857 | 0.2724 |
| 300 | −66.43 | 79.70 | 5.6527 | 2.9192 | 0.2756 |
| 350 | −91.79 | 92.33 | 6.1044 | 2.9400 | 0.2775 |
| 400 | −118.95 | 105.03 | 6.4980 | 2.9538 | 0.2788 |
| 450 | −147.72 | 117.78 | 6.8465 | 2.9633 | 0.2797 |
| 500 | −177.90 | 130.56 | 7.1590 | 2.9702 | 0.2804 |
| 600 | −242.00 | 156.20 | 7.7014 | 2.9792 | 0.2812 |
| 700 | −310.40 | 181.89 | 8.1611 | 2.9847 | 0.2817 |
| 800 | −382.48 | 207.63 | 8.5599 | 2.9882 | 0.2821 |
| 900 | −457.79 | 233.39 | 8.9120 | 2.9907 | 0.2823 |
| 1000 | −535.97 | 259.17 | 9.2272 | 2.9925 | 0.2825 |

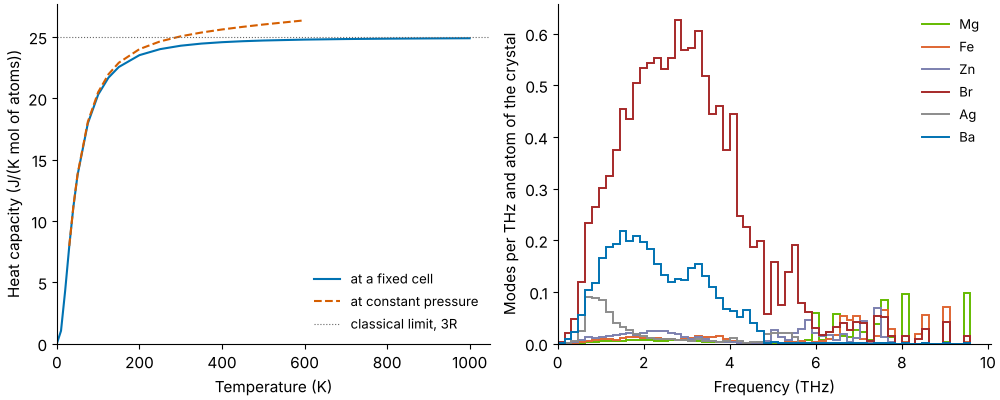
The lattice's heat capacity in S23 (left), and the density of the phonons from which it comes, divided among the elements by their shares of each mode's kinetic energy (right). The curve at constant pressure ends before the strain from warming passes 1.7% in the mean or 3% in one direction.

#### Stiffness

The cell was strained by ±0.6% in each of the six Voigt directions, with shears as engineering strains, and its atoms were relaxed each time. x, y and z are the Cartesian axes in which the conventional cell's unit vectors are a = (1.000, 0.000, 0.000), b = (−0.169, 0.986, 0.000), c = (−0.168, −0.158, 0.973). Stresses are in GPa, and positive in tension.

| Strain | xx | yy | zz | yz | xz | xy | Energy (meV/atom) | Largest shift (Å) |
| --- | --- | --- | --- | --- | --- | --- | --- | --- |
| +xx | 0.253 | 0.083 | 0.092 | −0.012 | 0.010 | 0.000 | 0.150 | 0.036 |
| −xx | −0.265 | −0.084 | −0.094 | 0.011 | −0.010 | 0.002 | 0.155 | 0.037 |
| +yy | 0.082 | 0.174 | 0.083 | −0.004 | 0.007 | −0.019 | 0.104 | 0.034 |
| −yy | −0.083 | −0.179 | −0.083 | 0.003 | −0.007 | 0.024 | 0.106 | 0.039 |
| +zz | 0.091 | 0.082 | 0.253 | −0.001 | −0.004 | −0.021 | 0.147 | 0.023 |
| −zz | −0.093 | −0.083 | −0.264 | −0.003 | 0.006 | 0.024 | 0.154 | 0.026 |
| +yz | −0.013 | −0.004 | 0.001 | 0.031 | −0.009 | 0.006 | 0.021 | 0.042 |
| −yz | 0.012 | 0.005 | −0.001 | −0.036 | 0.008 | −0.007 | 0.024 | 0.030 |
| +xz | 0.010 | 0.007 | −0.004 | −0.009 | 0.064 | −0.004 | 0.036 | 0.019 |
| −xz | −0.009 | −0.007 | 0.005 | 0.008 | −0.064 | 0.005 | 0.037 | 0.020 |
| +xy | −0.001 | −0.020 | −0.021 | 0.005 | −0.004 | 0.052 | 0.033 | 0.031 |
| −xy | 0.002 | 0.022 | 0.024 | −0.009 | 0.004 | −0.051 | 0.030 | 0.027 |

Each column of the stiffness is the difference between two such stresses over 0.012. So C₁₁ = (0.253 − (−0.265))/0.012 = 43.2 GPa. Making the matrix symmetric and giving it the relaxed structure's symmetry changes no entry by more than 0.1 GPa.

| C (GPa) | xx | yy | zz | yz | xz | xy |
| --- | --- | --- | --- | --- | --- | --- |
| xx | 43.2 | 13.9 | 15.4 | −2.0 | 1.6 | −0.2 |
| yy | 13.9 | 29.4 | 13.7 | −0.6 | 1.1 | −3.6 |
| zz | 15.4 | 13.7 | 43.0 | 0.1 | −0.8 | −3.7 |
| yz | −2.0 | −0.6 | 0.1 | 5.5 | −1.4 | 1.1 |
| xz | 1.6 | 1.1 | −0.8 | −1.4 | 10.6 | −0.8 |
| xy | −0.2 | −3.6 | −3.7 | 1.1 | −0.8 | 8.6 |

Its least eigenvalue is 4.8 GPa, so it resists every strain. Its inverse is the compliance S, and one over the sum of S's upper left nine entries is the static bulk modulus under even pressure, 20.6 GPa.

#### Grüneisen parameters

The force constants were calculated again in each of the twelve strained cells. A mode with eigenvector e and angular frequency ω then has γᵢ = −⟨e|∂D/∂εᵢ|e⟩/(2ω²) = −∂ln ω/∂εᵢ, where D is the dynamical matrix, and its volume parameter is the mean of γ along x, y and z. The optical modes at Γ are these. Modes within 0.005 THz share their mean. No separate long-range electric term is added to the phonons, so the splitting of longitudinal from transverse optical modes is missing at Γ and rough near it.

| Mode | THz | Mostly | γ xx | γ yy | γ zz | γ volume |
| --- | --- | --- | --- | --- | --- | --- |
| 4 | 0.46 | Br 67% | 12.81 | −5.02 | −11.21 | −1.14 |
| 5 | 0.63 | Br 47% | −2.31 | −0.96 | 3.56 | 0.09 |
| 6 | 0.70 | Br 56% | 1.60 | −1.06 | 0.89 | 0.48 |
| 7 | 0.75 | Br 50% | 0.89 | 1.99 | 2.95 | 1.95 |
| 8 | 0.78 | Br 64% | 3.21 | 1.18 | 0.84 | 1.74 |
| 9 | 0.80 | Br 57% | 3.15 | 1.58 | 0.82 | 1.85 |
| 10 | 0.85 | Br 54% | 2.44 | 1.07 | 3.67 | 2.39 |
| 11 | 0.88 | Br 46% | 0.09 | 1.44 | 2.54 | 1.36 |
| 12 | 0.90 | Br 48% | −0.44 | −0.86 | −0.69 | −0.66 |
| 13 | 1.01 | Br 50% | 0.26 | −0.36 | 0.93 | 0.28 |
| 14 | 1.04 | Br 55% | 1.56 | 1.72 | 2.05 | 1.77 |
| 15 | 1.05 | Br 47% | 1.57 | 0.29 | 0.67 | 0.84 |
| 16 | 1.08 | Br 59% | 1.73 | 0.49 | 2.00 | 1.41 |
| 17 | 1.10 | Br 38% | 0.03 | 2.78 | 0.78 | 1.20 |
| 18 | 1.14 | Br 42% | −0.50 | 0.38 | 0.01 | −0.03 |
| 19 | 1.21 | Br 47% | 1.44 | −0.14 | −0.03 | 0.42 |
| 20 | 1.24 | Br 50% | 1.80 | 2.54 | 3.25 | 2.53 |
| 21 | 1.28 | Ba 50% | 1.19 | 1.06 | 1.01 | 1.09 |
| 22 | 1.31 | Br 60% | 0.45 | 0.45 | 2.02 | 0.97 |
| 23 | 1.31 | Br 62% | 1.95 | 1.78 | 1.95 | 1.89 |
| 24 | 1.36 | Br 65% | 1.01 | 0.02 | 2.14 | 1.06 |
| 25 | 1.37 | Br 58% | 1.10 | 1.06 | 2.70 | 1.62 |
| 26 | 1.43 | Br 53% | 0.40 | 2.77 | 1.29 | 1.49 |
| 27 | 1.46 | Br 65% | 1.07 | 0.77 | 1.29 | 1.04 |
| 28 | 1.48 | Br 55% | 1.24 | 1.63 | 2.51 | 1.79 |
| 29 | 1.50 | Br 67% | 1.65 | 1.92 | 2.51 | 2.03 |
| 30 | 1.53 | Br 61% | 1.13 | 0.91 | 1.26 | 1.10 |
| 31 | 1.55 | Br 59% | 1.36 | 1.98 | 2.66 | 2.00 |
| 32 | 1.57 | Br 65% | 1.75 | 1.55 | 1.05 | 1.45 |
| 33 | 1.60 | Br 65% | 1.07 | 1.63 | 1.42 | 1.37 |
| 34 | 1.63 | Br 57% | 1.39 | 1.62 | 1.37 | 1.46 |
| 35 | 1.64 | Br 63% | 1.41 | 0.85 | 1.20 | 1.16 |
| 36 | 1.67 | Br 74% | 1.51 | 1.30 | 3.13 | 1.98 |
| 37 | 1.71 | Br 67% | 1.67 | 1.11 | 2.03 | 1.61 |
| 38 | 1.74 | Br 70% | 2.18 | 1.36 | 1.98 | 1.84 |
| 39 | 1.77 | Br 64% | 1.70 | 1.87 | 1.59 | 1.72 |
| 40 | 1.79 | Br 68% | 1.77 | 1.23 | 1.58 | 1.53 |
| 41 | 1.80 | Br 70% | 1.92 | 1.71 | 1.66 | 1.77 |
| 42 | 1.85 | Br 67% | 1.92 | 1.93 | 1.42 | 1.76 |
| 43 | 1.89 | Br 73% | 1.54 | 1.35 | 1.97 | 1.62 |
| 44 | 1.90 | Br 74% | 1.43 | 0.89 | 1.28 | 1.20 |
| 45 | 1.92 | Br 73% | 1.76 | 1.47 | 2.11 | 1.78 |
| 46 | 1.94 | Br 65% | 0.97 | 1.31 | 1.65 | 1.31 |
| 47 | 1.97 | Br 63% | 1.63 | 1.42 | 1.28 | 1.44 |
| 48 | 1.98 | Br 59% | 1.93 | 0.84 | 2.24 | 1.67 |
| 49 | 1.99 | Br 72% | 1.16 | 1.49 | 1.95 | 1.53 |
| 50 | 1.99 | Br 73% | 1.70 | 1.45 | 1.99 | 1.71 |
| 51 | 2.02 | Br 71% | 0.98 | 0.92 | 1.83 | 1.24 |
| 52 | 2.08 | Br 48% | 1.03 | 0.80 | 2.25 | 1.36 |
| 53 | 2.10 | Br 74% | 1.68 | 1.10 | 1.58 | 1.46 |
| 54 | 2.11 | Br 62% | 2.55 | 1.16 | 1.87 | 1.86 |
| 55 | 2.13 | Br 62% | 1.72 | 1.95 | 1.72 | 1.79 |
| 56 | 2.17 | Br 65% | 1.67 | 1.55 | 1.62 | 1.62 |
| 57 | 2.18 | Br 74% | 1.82 | 1.21 | 1.90 | 1.64 |
| 58 | 2.19 | Br 68% | 1.85 | 1.71 | 1.29 | 1.62 |
| 59 | 2.21 | Br 69% | 2.26 | 1.52 | 1.64 | 1.80 |
| 60 | 2.24 | Br 66% | 1.80 | 1.20 | 1.07 | 1.36 |
| 61 | 2.26 | Br 83% | 1.62 | 1.34 | 1.70 | 1.56 |
| 62 | 2.30 | Br 71% | 1.89 | 1.53 | 1.62 | 1.68 |
| 63 | 2.33 | Br 75% | 1.86 | 1.26 | 1.91 | 1.68 |
| 64 | 2.35 | Br 81% | 2.20 | 0.84 | 1.00 | 1.35 |
| 65 | 2.36 | Br 76% | 1.76 | 1.65 | 1.92 | 1.78 |
| 66 | 2.40 | Br 68% | 1.85 | 1.31 | 1.45 | 1.54 |
| 67 | 2.40 | Br 69% | 1.85 | 1.31 | 1.45 | 1.54 |
| 68 | 2.45 | Br 77% | 1.56 | 1.25 | 1.37 | 1.39 |
| 69 | 2.47 | Br 76% | 1.84 | 1.29 | 1.11 | 1.42 |
| 70 | 2.49 | Br 68% | 1.79 | 1.50 | 0.96 | 1.42 |
| 71 | 2.52 | Br 74% | 0.91 | 1.04 | 0.75 | 0.90 |
| 72 | 2.56 | Br 75% | 1.78 | 1.23 | 1.59 | 1.53 |
| 73 | 2.58 | Br 76% | 1.81 | 1.38 | 1.20 | 1.46 |
| 74 | 2.60 | Br 78% | 1.32 | 1.13 | 1.00 | 1.15 |
| 75 | 2.63 | Br 79% | 1.72 | 1.14 | 1.19 | 1.35 |
| 76 | 2.66 | Br 77% | 1.32 | 1.36 | 1.17 | 1.28 |
| 77 | 2.68 | Br 82% | 1.97 | 1.63 | 1.43 | 1.68 |
| 78 | 2.70 | Br 83% | 1.25 | 0.91 | 1.21 | 1.12 |
| 79 | 2.72 | Br 78% | 1.97 | 1.60 | 1.68 | 1.75 |
| 80 | 2.76 | Br 78% | 1.51 | 0.84 | 1.03 | 1.12 |
| 81 | 2.77 | Br 77% | 1.62 | 1.59 | 1.57 | 1.60 |
| 82 | 2.80 | Br 80% | 1.55 | 0.81 | 1.80 | 1.39 |
| 83 | 2.83 | Br 81% | 1.88 | 1.76 | 1.39 | 1.68 |
| 84 | 2.85 | Br 78% | 1.65 | 1.36 | 1.44 | 1.48 |
| 85 | 2.87 | Br 78% | 1.71 | 1.24 | 1.45 | 1.47 |
| 86 | 2.90 | Br 84% | 1.30 | 1.23 | 1.71 | 1.41 |
| 87 | 2.92 | Br 77% | 1.45 | 1.07 | 1.16 | 1.23 |
| 88 | 2.96 | Br 80% | 1.39 | 1.28 | 1.49 | 1.39 |
| 89 | 2.99 | Br 76% | 1.27 | 0.87 | 1.29 | 1.14 |
| 90 | 3.01 | Br 72% | 1.22 | 1.90 | 1.54 | 1.55 |
| 91 | 3.04 | Br 76% | 2.00 | 1.14 | 1.26 | 1.47 |
| 92 | 3.04 | Br 75% | 2.00 | 1.14 | 1.26 | 1.47 |
| 93 | 3.06 | Br 80% | 1.68 | 1.05 | 1.32 | 1.35 |
| 94 | 3.12 | Br 72% | 1.66 | 1.22 | 1.47 | 1.45 |
| 95 | 3.17 | Br 73% | 1.48 | 0.88 | 1.62 | 1.33 |
| 96 | 3.18 | Br 70% | 1.74 | 0.91 | 0.96 | 1.20 |
| 97 | 3.20 | Br 80% | 1.82 | 1.33 | 1.09 | 1.41 |
| 98 | 3.21 | Br 75% | 1.58 | 1.16 | 1.20 | 1.31 |
| 99 | 3.23 | Br 79% | 1.78 | 1.12 | 0.65 | 1.18 |
| 100 | 3.24 | Br 71% | 1.70 | 1.30 | 1.66 | 1.55 |
| 101 | 3.26 | Br 74% | 0.96 | 0.94 | 1.41 | 1.11 |
| 102 | 3.29 | Br 74% | 1.11 | 0.85 | 0.99 | 0.98 |
| 103 | 3.30 | Br 70% | 1.97 | 1.21 | 1.03 | 1.40 |
| 104 | 3.33 | Br 75% | 1.60 | 1.35 | 0.88 | 1.28 |
| 105 | 3.35 | Br 74% | 1.87 | 1.13 | 1.08 | 1.36 |
| 106 | 3.39 | Br 74% | 1.65 | 0.82 | 1.52 | 1.33 |
| 107 | 3.40 | Br 76% | 1.66 | 1.17 | 1.50 | 1.44 |
| 108 | 3.44 | Br 77% | 1.48 | 0.87 | 1.09 | 1.15 |
| 109 | 3.45 | Br 76% | 1.39 | 1.48 | 1.23 | 1.37 |
| 110 | 3.48 | Br 79% | 0.94 | 0.86 | 1.02 | 0.94 |
| 111 | 3.52 | Br 74% | 1.44 | 0.96 | 1.29 | 1.23 |
| 112 | 3.54 | Br 82% | 1.02 | 0.96 | 1.09 | 1.02 |
| 113 | 3.54 | Br 73% | 1.66 | 0.94 | 1.31 | 1.30 |
| 114 | 3.59 | Br 80% | 1.23 | 1.02 | 0.69 | 0.98 |
| 115 | 3.65 | Br 67% | 1.33 | 1.51 | 1.05 | 1.30 |
| 116 | 3.67 | Br 82% | 1.21 | 0.60 | 1.13 | 0.98 |
| 117 | 3.69 | Br 86% | 1.49 | 0.92 | 1.36 | 1.26 |
| 118 | 3.73 | Br 84% | 1.20 | 1.08 | 1.08 | 1.12 |
| 119 | 3.77 | Br 74% | 1.37 | 0.85 | 1.15 | 1.12 |
| 120 | 3.80 | Br 87% | 1.18 | 0.58 | 0.68 | 0.81 |
| 121 | 3.84 | Br 70% | 1.47 | 0.64 | 0.91 | 1.01 |
| 122 | 3.86 | Br 90% | 1.24 | 0.74 | 0.82 | 0.93 |
| 123 | 3.89 | Br 85% | 1.31 | 0.83 | 1.16 | 1.10 |
| 124 | 3.92 | Br 84% | 1.41 | 0.64 | 0.75 | 0.93 |
| 125 | 4.00 | Br 86% | 1.20 | 0.73 | 1.19 | 1.04 |
| 126 | 4.02 | Br 82% | 1.31 | 0.83 | 0.66 | 0.93 |
| 127 | 4.05 | Br 83% | 1.39 | 0.87 | 1.13 | 1.13 |
| 128 | 4.08 | Br 82% | 1.29 | 0.85 | 0.99 | 1.04 |
| 129 | 4.13 | Br 87% | 1.11 | 0.81 | 0.77 | 0.90 |
| 130 | 4.16 | Br 81% | 1.22 | 1.08 | 1.91 | 1.40 |
| 131 | 4.21 | Br 82% | 1.68 | 1.34 | 0.96 | 1.33 |
| 132 | 4.30 | Br 84% | 0.68 | 2.04 | 0.90 | 1.21 |
| 133 | 4.35 | Br 74% | 1.02 | 1.30 | 1.46 | 1.26 |
| 134 | 4.38 | Br 80% | 0.49 | 1.22 | 1.28 | 1.00 |
| 135 | 4.52 | Br 88% | 0.87 | 0.44 | 1.01 | 0.77 |
| 136 | 4.59 | Br 75% | 0.79 | 0.97 | 1.97 | 1.25 |
| 137 | 4.66 | Br 79% | 0.70 | 0.53 | 1.54 | 0.92 |
| 138 | 4.67 | Br 95% | 0.50 | 0.52 | 1.22 | 0.75 |
| 139 | 4.96 | Br 70% | 0.59 | 0.92 | 0.97 | 0.83 |
| 140 | 5.03 | Br 74% | 0.67 | 0.32 | 0.41 | 0.47 |
| 141 | 5.08 | Br 72% | −0.50 | 0.39 | 1.26 | 0.38 |
| 142 | 5.25 | Br 60% | 1.22 | 0.58 | 0.41 | 0.74 |
| 143 | 5.40 | Br 92% | 0.82 | 0.49 | 0.83 | 0.71 |
| 144 | 5.44 | Br 72% | 0.64 | −0.05 | 0.32 | 0.30 |
| 145 | 5.57 | Br 92% | 0.44 | −0.12 | 0.60 | 0.31 |
| 146 | 5.63 | Br 71% | 1.19 | 0.45 | 1.53 | 1.06 |
| 147 | 5.87 | Br 53% | 0.29 | 0.68 | 0.43 | 0.47 |
| 148 | 5.99 | Mg 65% | 3.70 | 1.68 | 1.23 | 2.20 |
| 149 | 6.19 | Br 39% | 1.65 | 0.57 | 1.47 | 1.23 |
| 150 | 6.46 | Mg 51% | 0.15 | 0.45 | 0.63 | 0.41 |
| 151 | 6.60 | Fe 42% | 0.92 | 1.01 | 1.78 | 1.24 |
| 152 | 6.71 | Fe 54% | 0.87 | 0.51 | −0.02 | 0.46 |
| 153 | 7.00 | Br 33% | 0.93 | 0.25 | 1.00 | 0.72 |
| 154 | 7.17 | Br 33% | 0.70 | 0.13 | 0.65 | 0.49 |
| 155 | 7.34 | Mg 56% | 0.08 | −0.38 | 0.70 | 0.13 |
| 156 | 7.40 | Zn 38% | 0.36 | 0.26 | 0.59 | 0.40 |
| 157 | 7.57 | Mg 55% | 1.28 | 0.50 | 1.10 | 0.96 |
| 158 | 7.64 | Fe 57% | 0.02 | −0.64 | −0.18 | −0.27 |
| 159 | 8.05 | Mg 83% | −0.55 | 0.47 | 0.47 | 0.13 |
| 160 | 8.46 | Fe 65% | 0.35 | −0.34 | −0.10 | −0.03 |
| 161 | 9.02 | Fe 61% | 0.39 | −0.27 | 0.21 | 0.11 |
| 162 | 9.60 | Mg 86% | −0.59 | 0.02 | 1.34 | 0.26 |

Over the whole mesh, with the branches numbered by frequency at each wave vector:

| Branch | Range (THz) | Mean γ | Its standard deviation | Heat capacity at 300 K (k) | Mostly |
| --- | --- | --- | --- | --- | --- |
| 1 | 0.12 to 0.62 | 1.21 | 1.94 | 1.000 | Br 56% |
| 2 | 0.15 to 0.69 | 1.46 | 1.24 | 0.999 | Br 58% |
| 3 | 0.25 to 0.73 | 1.80 | 0.98 | 0.999 | Br 57% |
| 4 | 0.46 to 0.77 | 1.68 | 0.93 | 0.999 | Br 54% |
| 5 | 0.58 to 0.80 | 1.60 | 0.66 | 0.999 | Br 53% |
| 6 | 0.64 to 0.82 | 1.33 | 0.55 | 0.999 | Br 52% |
| 7 | 0.68 to 0.85 | 1.29 | 0.70 | 0.999 | Br 52% |
| 8 | 0.75 to 0.89 | 1.26 | 0.54 | 0.999 | Br 53% |
| 9 | 0.81 to 0.93 | 1.17 | 0.57 | 0.998 | Br 55% |
| 10 | 0.84 to 0.96 | 1.10 | 0.49 | 0.998 | Br 55% |
| 11 | 0.88 to 0.99 | 1.26 | 0.58 | 0.998 | Br 52% |
| 12 | 0.91 to 1.02 | 1.17 | 0.43 | 0.998 | Br 52% |
| 13 | 0.96 to 1.07 | 1.21 | 0.43 | 0.998 | Br 53% |
| 14 | 0.99 to 1.09 | 1.11 | 0.49 | 0.998 | Br 51% |
| 15 | 1.03 to 1.12 | 1.21 | 0.44 | 0.998 | Br 52% |
| 16 | 1.07 to 1.14 | 1.18 | 0.38 | 0.997 | Br 53% |
| 17 | 1.10 to 1.17 | 1.11 | 0.39 | 0.997 | Br 52% |
| 18 | 1.13 to 1.22 | 1.24 | 0.48 | 0.997 | Br 53% |
| 19 | 1.15 to 1.24 | 1.42 | 0.40 | 0.997 | Br 54% |
| 20 | 1.20 to 1.26 | 1.50 | 0.32 | 0.997 | Br 55% |
| 21 | 1.23 to 1.29 | 1.61 | 0.35 | 0.997 | Br 55% |
| 22 | 1.26 to 1.32 | 1.52 | 0.29 | 0.996 | Br 57% |
| 23 | 1.29 to 1.35 | 1.50 | 0.32 | 0.996 | Br 58% |
| 24 | 1.31 to 1.39 | 1.53 | 0.36 | 0.996 | Br 59% |
| 25 | 1.35 to 1.42 | 1.55 | 0.22 | 0.996 | Br 59% |
| 26 | 1.37 to 1.44 | 1.47 | 0.31 | 0.996 | Br 60% |
| 27 | 1.40 to 1.46 | 1.46 | 0.26 | 0.996 | Br 61% |
| 28 | 1.41 to 1.49 | 1.51 | 0.25 | 0.995 | Br 62% |
| 29 | 1.46 to 1.51 | 1.54 | 0.24 | 0.995 | Br 62% |
| 30 | 1.49 to 1.54 | 1.48 | 0.25 | 0.995 | Br 62% |
| 31 | 1.51 to 1.56 | 1.44 | 0.21 | 0.995 | Br 60% |
| 32 | 1.53 to 1.59 | 1.47 | 0.19 | 0.995 | Br 61% |
| 33 | 1.56 to 1.61 | 1.47 | 0.23 | 0.995 | Br 62% |
| 34 | 1.59 to 1.64 | 1.40 | 0.20 | 0.994 | Br 62% |
| 35 | 1.61 to 1.66 | 1.49 | 0.15 | 0.994 | Br 61% |
| 36 | 1.63 to 1.69 | 1.56 | 0.19 | 0.994 | Br 62% |
| 37 | 1.66 to 1.71 | 1.55 | 0.16 | 0.994 | Br 63% |
| 38 | 1.69 to 1.75 | 1.57 | 0.16 | 0.994 | Br 63% |
| 39 | 1.72 to 1.78 | 1.59 | 0.16 | 0.994 | Br 64% |
| 40 | 1.74 to 1.80 | 1.61 | 0.13 | 0.993 | Br 64% |
| 41 | 1.76 to 1.83 | 1.62 | 0.14 | 0.993 | Br 64% |
| 42 | 1.80 to 1.85 | 1.64 | 0.15 | 0.993 | Br 66% |
| 43 | 1.81 to 1.89 | 1.61 | 0.16 | 0.993 | Br 66% |
| 44 | 1.84 to 1.90 | 1.59 | 0.14 | 0.993 | Br 66% |
| 45 | 1.86 to 1.92 | 1.61 | 0.15 | 0.992 | Br 67% |
| 46 | 1.89 to 1.94 | 1.63 | 0.13 | 0.992 | Br 69% |
| 47 | 1.92 to 1.97 | 1.60 | 0.16 | 0.992 | Br 69% |
| 48 | 1.93 to 1.99 | 1.63 | 0.18 | 0.992 | Br 69% |
| 49 | 1.97 to 2.01 | 1.60 | 0.17 | 0.992 | Br 68% |
| 50 | 1.98 to 2.03 | 1.63 | 0.14 | 0.991 | Br 68% |
| 51 | 2.01 to 2.06 | 1.59 | 0.15 | 0.991 | Br 68% |
| 52 | 2.03 to 2.09 | 1.59 | 0.11 | 0.991 | Br 67% |
| 53 | 2.04 to 2.10 | 1.56 | 0.16 | 0.991 | Br 69% |
| 54 | 2.08 to 2.13 | 1.64 | 0.14 | 0.991 | Br 69% |
| 55 | 2.10 to 2.15 | 1.62 | 0.18 | 0.990 | Br 70% |
| 56 | 2.13 to 2.18 | 1.59 | 0.13 | 0.990 | Br 70% |
| 57 | 2.15 to 2.20 | 1.62 | 0.14 | 0.990 | Br 70% |
| 58 | 2.16 to 2.22 | 1.61 | 0.11 | 0.990 | Br 70% |
| 59 | 2.19 to 2.25 | 1.63 | 0.12 | 0.990 | Br 70% |
| 60 | 2.21 to 2.27 | 1.61 | 0.12 | 0.989 | Br 71% |
| 61 | 2.24 to 2.31 | 1.59 | 0.14 | 0.989 | Br 72% |
| 62 | 2.28 to 2.33 | 1.54 | 0.14 | 0.989 | Br 73% |
| 63 | 2.31 to 2.35 | 1.55 | 0.13 | 0.989 | Br 73% |
| 64 | 2.33 to 2.38 | 1.55 | 0.16 | 0.988 | Br 74% |
| 65 | 2.35 to 2.40 | 1.56 | 0.16 | 0.988 | Br 74% |
| 66 | 2.37 to 2.42 | 1.58 | 0.13 | 0.988 | Br 74% |
| 67 | 2.40 to 2.45 | 1.56 | 0.13 | 0.988 | Br 73% |
| 68 | 2.42 to 2.47 | 1.49 | 0.14 | 0.987 | Br 75% |
| 69 | 2.44 to 2.50 | 1.48 | 0.14 | 0.987 | Br 75% |
| 70 | 2.47 to 2.53 | 1.43 | 0.14 | 0.987 | Br 75% |
| 71 | 2.50 to 2.55 | 1.40 | 0.18 | 0.987 | Br 74% |
| 72 | 2.53 to 2.57 | 1.41 | 0.16 | 0.986 | Br 75% |
| 73 | 2.56 to 2.60 | 1.37 | 0.13 | 0.986 | Br 76% |
| 74 | 2.58 to 2.63 | 1.31 | 0.13 | 0.986 | Br 77% |
| 75 | 2.60 to 2.65 | 1.34 | 0.13 | 0.985 | Br 77% |
| 76 | 2.64 to 2.68 | 1.34 | 0.13 | 0.985 | Br 78% |
| 77 | 2.65 to 2.70 | 1.35 | 0.13 | 0.985 | Br 78% |
| 78 | 2.67 to 2.73 | 1.38 | 0.11 | 0.985 | Br 79% |
| 79 | 2.71 to 2.76 | 1.39 | 0.11 | 0.984 | Br 78% |
| 80 | 2.73 to 2.78 | 1.44 | 0.11 | 0.984 | Br 78% |
| 81 | 2.76 to 2.80 | 1.47 | 0.11 | 0.984 | Br 79% |
| 82 | 2.78 to 2.83 | 1.45 | 0.11 | 0.983 | Br 79% |
| 83 | 2.80 to 2.85 | 1.49 | 0.10 | 0.983 | Br 80% |
| 84 | 2.82 to 2.86 | 1.49 | 0.12 | 0.983 | Br 79% |
| 85 | 2.85 to 2.90 | 1.45 | 0.10 | 0.983 | Br 79% |
| 86 | 2.88 to 2.93 | 1.40 | 0.12 | 0.982 | Br 80% |
| 87 | 2.90 to 2.96 | 1.36 | 0.14 | 0.982 | Br 79% |
| 88 | 2.92 to 2.97 | 1.29 | 0.13 | 0.982 | Br 78% |
| 89 | 2.95 to 3.00 | 1.25 | 0.13 | 0.981 | Br 77% |
| 90 | 2.97 to 3.02 | 1.26 | 0.15 | 0.981 | Br 77% |
| 91 | 3.00 to 3.04 | 1.26 | 0.10 | 0.981 | Br 76% |
| 92 | 3.01 to 3.07 | 1.33 | 0.14 | 0.980 | Br 77% |
| 93 | 3.06 to 3.10 | 1.32 | 0.11 | 0.980 | Br 77% |
| 94 | 3.08 to 3.13 | 1.31 | 0.14 | 0.980 | Br 76% |
| 95 | 3.11 to 3.16 | 1.28 | 0.14 | 0.979 | Br 76% |
| 96 | 3.13 to 3.19 | 1.26 | 0.11 | 0.979 | Br 76% |
| 97 | 3.15 to 3.20 | 1.28 | 0.12 | 0.979 | Br 76% |
| 98 | 3.17 to 3.23 | 1.19 | 0.11 | 0.978 | Br 77% |
| 99 | 3.20 to 3.24 | 1.20 | 0.12 | 0.978 | Br 77% |
| 100 | 3.21 to 3.27 | 1.23 | 0.11 | 0.978 | Br 76% |
| 101 | 3.24 to 3.29 | 1.20 | 0.11 | 0.978 | Br 75% |
| 102 | 3.26 to 3.32 | 1.18 | 0.12 | 0.977 | Br 75% |
| 103 | 3.29 to 3.33 | 1.17 | 0.12 | 0.977 | Br 75% |
| 104 | 3.31 to 3.37 | 1.21 | 0.15 | 0.977 | Br 76% |
| 105 | 3.34 to 3.39 | 1.23 | 0.14 | 0.976 | Br 76% |
| 106 | 3.36 to 3.41 | 1.22 | 0.10 | 0.976 | Br 75% |
| 107 | 3.39 to 3.43 | 1.21 | 0.10 | 0.976 | Br 75% |
| 108 | 3.41 to 3.47 | 1.19 | 0.11 | 0.975 | Br 76% |
| 109 | 3.45 to 3.50 | 1.22 | 0.10 | 0.975 | Br 76% |
| 110 | 3.48 to 3.53 | 1.20 | 0.11 | 0.974 | Br 79% |
| 111 | 3.50 to 3.55 | 1.25 | 0.11 | 0.974 | Br 77% |
| 112 | 3.51 to 3.58 | 1.21 | 0.10 | 0.974 | Br 76% |
| 113 | 3.55 to 3.60 | 1.22 | 0.10 | 0.973 | Br 76% |
| 114 | 3.58 to 3.64 | 1.21 | 0.09 | 0.973 | Br 77% |
| 115 | 3.62 to 3.67 | 1.19 | 0.09 | 0.972 | Br 76% |
| 116 | 3.66 to 3.71 | 1.12 | 0.08 | 0.972 | Br 79% |
| 117 | 3.69 to 3.74 | 1.15 | 0.07 | 0.971 | Br 79% |
| 118 | 3.73 to 3.77 | 1.10 | 0.07 | 0.971 | Br 81% |
| 119 | 3.76 to 3.80 | 1.03 | 0.10 | 0.970 | Br 80% |
| 120 | 3.79 to 3.84 | 1.03 | 0.12 | 0.970 | Br 80% |
| 121 | 3.82 to 3.89 | 0.96 | 0.09 | 0.969 | Br 82% |
| 122 | 3.85 to 3.96 | 1.05 | 0.10 | 0.968 | Br 82% |
| 123 | 3.87 to 3.98 | 1.01 | 0.06 | 0.968 | Br 80% |
| 124 | 3.92 to 4.00 | 1.00 | 0.05 | 0.967 | Br 83% |
| 125 | 3.97 to 4.02 | 0.99 | 0.08 | 0.967 | Br 82% |
| 126 | 4.01 to 4.06 | 0.90 | 0.09 | 0.966 | Br 85% |
| 127 | 4.04 to 4.10 | 1.08 | 0.09 | 0.965 | Br 86% |
| 128 | 4.08 to 4.14 | 1.19 | 0.12 | 0.965 | Br 84% |
| 129 | 4.11 to 4.17 | 1.16 | 0.14 | 0.964 | Br 82% |
| 130 | 4.15 to 4.21 | 1.27 | 0.08 | 0.963 | Br 80% |
| 131 | 4.21 to 4.26 | 1.19 | 0.07 | 0.963 | Br 80% |
| 132 | 4.30 to 4.36 | 1.19 | 0.04 | 0.961 | Br 78% |
| 133 | 4.32 to 4.40 | 1.18 | 0.05 | 0.960 | Br 78% |
| 134 | 4.37 to 4.48 | 1.04 | 0.03 | 0.959 | Br 76% |
| 135 | 4.52 to 4.59 | 0.88 | 0.07 | 0.957 | Br 85% |
| 136 | 4.59 to 4.63 | 1.21 | 0.07 | 0.956 | Br 75% |
| 137 | 4.64 to 4.70 | 0.90 | 0.03 | 0.955 | Br 82% |
| 138 | 4.67 to 4.72 | 0.79 | 0.03 | 0.954 | Br 90% |
| 139 | 4.95 to 4.96 | 0.80 | 0.08 | 0.949 | Br 70% |
| 140 | 5.03 to 5.09 | 0.50 | 0.07 | 0.947 | Br 76% |
| 141 | 5.08 to 5.16 | 0.50 | 0.06 | 0.946 | Br 76% |
| 142 | 5.23 to 5.32 | 0.62 | 0.08 | 0.943 | Br 55% |
| 143 | 5.37 to 5.40 | 0.71 | 0.02 | 0.940 | Br 93% |
| 144 | 5.44 to 5.50 | 0.37 | 0.08 | 0.939 | Br 72% |
| 145 | 5.55 to 5.57 | 0.32 | 0.03 | 0.937 | Br 93% |
| 146 | 5.63 to 5.68 | 0.98 | 0.06 | 0.934 | Br 68% |
| 147 | 5.86 to 5.89 | 0.42 | 0.08 | 0.929 | Br 52% |
| 148 | 5.97 to 6.06 | 1.92 | 0.21 | 0.926 | Mg 51% |
| 149 | 6.19 to 6.33 | 1.36 | 0.16 | 0.921 | Br 35% |
| 150 | 6.46 to 6.52 | 0.40 | 0.13 | 0.915 | Mg 50% |
| 151 | 6.56 to 6.63 | 1.24 | 0.08 | 0.912 | Fe 42% |
| 152 | 6.71 to 6.90 | 0.51 | 0.07 | 0.907 | Fe 51% |
| 153 | 6.90 to 7.03 | 0.90 | 0.09 | 0.903 | Fe 39% |
| 154 | 7.04 to 7.16 | 0.38 | 0.05 | 0.899 | Zn 37% |
| 155 | 7.35 to 7.40 | 0.31 | 0.10 | 0.892 | Zn 44% |
| 156 | 7.40 to 7.60 | 0.34 | 0.21 | 0.889 | Mg 40% |
| 157 | 7.53 to 7.68 | 0.60 | 0.25 | 0.885 | Mg 47% |
| 158 | 7.62 to 7.76 | 0.01 | 0.15 | 0.883 | Fe 48% |
| 159 | 8.05 to 8.12 | 0.11 | 0.01 | 0.872 | Mg 82% |
| 160 | 8.46 to 8.56 | −0.01 | 0.01 | 0.859 | Fe 65% |
| 161 | 9.02 to 9.10 | 0.12 | 0.01 | 0.842 | Fe 60% |
| 162 | 9.54 to 9.59 | 0.25 | 0.00 | 0.826 | Mg 85% |

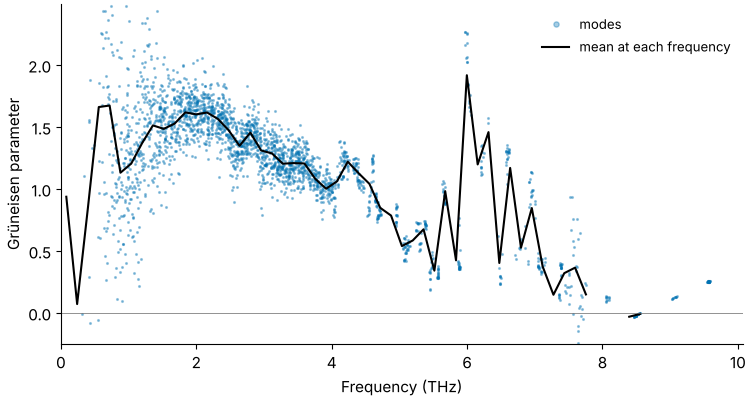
The volume Grüneisen parameters of 2,500 modes of S23 picked at random from the mesh, of which 19 lie outside the plot. A positive one softens as the crystal swells. Modes with a negative one hold 1.0% of the heat capacity at 300 K.

#### Expansion to first order

Warming at a fixed cell builds up a thermal pressure, positive in compression, whose slope with temperature is Σ c·γᵢ/V over the modes, where c is a mode's heat capacity. Letting the cell yield turns that into α = S·Σ c·γ/V. At 300 K, Cv = 2.9192 k per atom and V = 30.775 Å³ per atom, so Cv/V = 1.3096 MPa/K.

| Direction | γ, weighted by heat capacity | Thermal pressure's slope (MPa/K) | α (10⁻⁶/K) |
| --- | --- | --- | --- |
| xx | 1.407 | 1.842 | 31.57 |
| yy | 1.022 | 1.339 | 20.71 |
| zz | 1.318 | 1.726 | 20.01 |
| yz | 0.136 | 0.178 | 43.68 |
| xz | −0.166 | −0.217 | −21.50 |
| xy | −0.195 | −0.256 | −19.15 |

The first three add up to a volume coefficient of 72.3×10⁻⁶/K, and the shears are engineering strains. The tensor's principal values are −1.5, 21.6, 52.2×10⁻⁶/K. Zero-point motion alone swells the static cell by 0.47% in volume. The heat capacity at constant pressure adds T·V·α·C·α, which is 0.0921 k per atom at 300 K.

| T (K) | γ = αBV/Cv | α along a (10⁻⁶/K) | along b | along c | α volume | Volume over the static one (%) | Cp (J/(K mol of atoms)) |
| --- | --- | --- | --- | --- | --- | --- | --- |
| 30 | 1.262 | 14.29 | 9.09 | 3.78 | 26.24 | 0.501 | 7.956 |
| 40 | 1.261 | 18.30 | 12.92 | 6.42 | 36.84 | 0.533 | 11.182 |
| 50 | 1.249 | 21.34 | 15.76 | 8.43 | 44.88 | 0.574 | 13.777 |
| 75 | 1.214 | 25.92 | 19.85 | 11.66 | 57.07 | 0.704 | 18.074 |
| 100 | 1.189 | 28.20 | 21.73 | 13.46 | 63.17 | 0.855 | 20.491 |
| 125 | 1.172 | 29.45 | 22.70 | 14.54 | 66.52 | 1.017 | 21.947 |
| 150 | 1.161 | 30.19 | 23.25 | 15.23 | 68.52 | 1.186 | 22.887 |
| 200 | 1.148 | 30.97 | 23.80 | 16.00 | 70.65 | 1.535 | 23.994 |
| 250 | 1.141 | 31.35 | 24.07 | 16.40 | 71.70 | 1.891 | 24.623 |
| 300 | 1.137 | 31.56 | 24.21 | 16.63 | 72.28 | 2.251 | 25.038 |
| 350 | 1.134 | 31.69 | 24.30 | 16.77 | 72.64 | 2.613 | 25.346 |
| 400 | 1.133 | 31.78 | 24.35 | 16.86 | 72.87 | 2.977 | 25.595 |
| 450 | 1.131 | 31.83 | 24.39 | 16.93 | 73.03 | 3.342 | 25.808 |
| 500 | 1.131 | 31.88 | 24.42 | 16.97 | 73.15 | 3.707 | 25.999 |
| 600 | 1.130 | 31.93 | 24.45 | 17.04 | 73.30 | 4.440 | 26.340 |

Under 30 K the mesh is too coarse for the few modes that count. By 700 K the strain from warming has passed 1.7% in the mean or 3% in one direction, and a theory of first order gives no value.

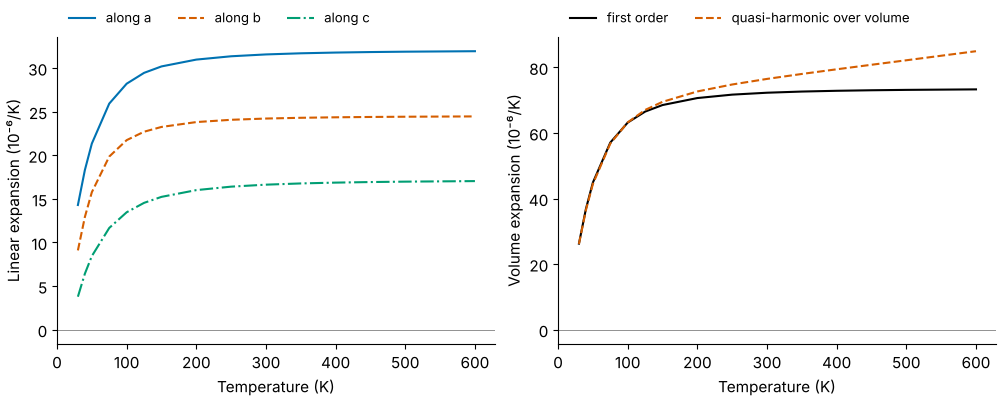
The coefficients of thermal expansion of S23, along the conventional cell's axes to first order (left) and of its volume (right). The first-order curves end before the strain from warming passes 1.7% in the mean or 3% in one direction. The quasi-harmonic curve ends where its least free energy leaves the volumes in the fit, or at 1,000 K.

#### The quasi-harmonic approximation over volume

At each of these volumes the cell's shape and the atoms were relaxed in the static potential, and the phonons were calculated again. Energies are in meV per atom, the static one being measured from the static minimum.

| Change (%) | Volume (Å³/atom) | Static energy | Static pressure (GPa) | Lowest mode (THz) | Mean (THz) | Phonons' free energy at 0 K | 300 K | 600 K | 900 K | In the fit |
| --- | --- | --- | --- | --- | --- | --- | --- | --- | --- | --- |
| −3.5 | 29.698 | −1.63 | 0.709 | 0.11 | 3.224 | 20.00 | −63.34 | −235.89 | −448.66 | no |
| −2.0 | 30.160 | 0.80 | 0.411 | 0.11 | 3.176 | 19.70 | −64.95 | −239.07 | −453.42 | no |
| −1.0 | 30.468 | 0.20 | 0.208 | 0.12 | 3.152 | 19.55 | −65.51 | −240.18 | −455.07 | no |
| 0.0 | 30.775 | 0.00 | 0.000 | 0.12 | 3.122 | 19.36 | −66.43 | −242.00 | −457.79 | yes |
| 1.0 | 31.083 | 0.20 | −0.205 | 0.11 | 3.090 | 19.17 | −67.54 | −244.19 | −461.07 | yes |
| 2.0 | 31.391 | 0.78 | −0.400 | 0.12 | 3.062 | 19.00 | −68.19 | −245.46 | −462.96 | yes |
| 3.5 | 31.853 | 2.33 | −0.670 | 0.11 | 3.019 | 18.73 | −69.60 | −248.26 | −467.16 | yes |
| 5.0 | 32.314 | 4.61 | −0.904 | 0.11 | 2.979 | 18.48 | −70.91 | −250.83 | −471.01 | yes |
| 7.0 | 32.930 | 8.64 | −1.189 | 0.10 | 2.924 | 18.14 | −72.82 | −254.62 | −476.69 | no |
| 9.5 | 33.699 | 15.06 | −1.466 | 0.09 | 2.861 | 17.75 | −75.43 | −259.81 | −484.44 | no |

Modes that are imaginary or under 0.1 THz are left out of the sums, and take their entropy with them. So the fit uses the longest run of volumes round the static one in which a real lowest mode keeps a third of its frequency, the share that is left out changes by under 0.05%, the cell relaxed, and the results lie on smooth curves.

The static energy is fitted by a third-order Birch–Murnaghan curve, which gives the calculated pressures within 0.01 GPa, and the phonons' free energy by a parabola, which misses it at 300 K by at most 0.148 meV per atom. Their sum F is least at the equilibrium volume. There B = V·∂²F/∂V², α = (∂s/∂V)/B with s the entropy, and Cp = Cv + T·V·B·α².

| T (K) | Volume (Å³/atom) | B (GPa) | α volume (10⁻⁶/K) | The same to first order | Cp (J/(K mol of atoms)) |
| --- | --- | --- | --- | --- | --- |
| 0 | 30.9208 | 21.3 | 0.0 | 0.0 | 0.000 |
| 50 | 30.9524 | 21.2 | 44.4 | 44.9 | 13.835 |
| 75 | 30.9920 | 21.0 | 56.8 | 57.1 | 18.108 |
| 100 | 31.0389 | 20.8 | 63.2 | 63.2 | 20.501 |
| 125 | 31.0897 | 20.7 | 67.0 | 66.5 | 21.937 |
| 150 | 31.1428 | 20.5 | 69.5 | 68.5 | 22.858 |
| 200 | 31.2540 | 20.1 | 72.7 | 70.7 | 23.936 |
| 250 | 31.3694 | 19.7 | 74.8 | 71.7 | 24.541 |
| 300 | 31.4883 | 19.4 | 76.5 | 72.3 | 24.939 |
| 350 | 31.6102 | 19.0 | 78.0 | 72.6 | 25.234 |
| 400 | 31.7349 | 18.6 | 79.4 | 72.9 | 25.474 |
| 450 | 31.8622 | 18.3 | 80.8 | 73.0 | 25.683 |
| 500 | 31.9922 | 17.9 | 82.2 | 73.1 | 25.873 |
| 600 | 32.2607 | 17.2 | 84.9 | 73.3 | 26.226 |

By 700 K the least free energy has left the volumes in the fit, and no value is given.

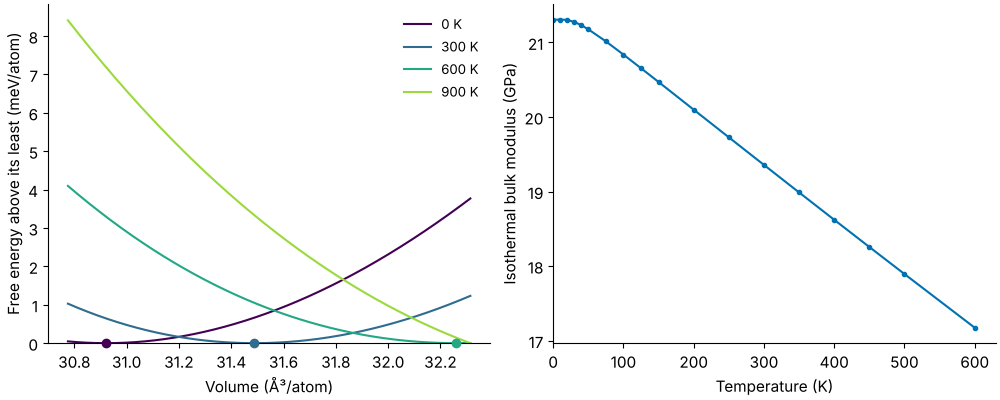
The fitted quasi-harmonic free energy of S23 against volume, each curve measured from its own lowest value, with a dot on each minimum that lies inside the range (left). The bulk modulus is the curvature at the minimum (right).

#### Error bars

The first-order calculation was repeated with a supercell of 162 atoms, a mesh of 6×6×4 and strains of ±1.0%. Its lowest mode is 0.11 THz. At 300 K the two runs give the following.

| Run | α along a (10⁻⁶/K) | along b | along c | α volume | γ = αBV/Cv | Static B (GPa) | Cp (J/(K mol of atoms)) | Entropy (J/(K mol of atoms)) |
| --- | --- | --- | --- | --- | --- | --- | --- | --- |
| Main | 31.56 | 24.21 | 16.63 | 72.28 | 1.14 | 20.60 | 25.04 | 47.00 |
| Repeated | 23.52 | 26.42 | 16.85 | 68.08 | 1.07 | 20.66 | 24.84 | 47.03 |

The fit over volume was repeated without an outer volume.

| Fit | B (GPa) | α volume (10⁻⁶/K) |
| --- | --- | --- |
| All volumes | 19.36 | 76.49 |
| Without the largest | 20.99 | 69.28 |

The potential was tested against r²SCAN+rVV10 (with 1 of the cell's spins up and 1 down, and U = 2.40 eV on Fe, from the calculation of U) in a cell of 54 atoms of S23, at rest and with every atom moved at random by about 0.06 Å along each axis, one way and then the opposite way. The part of the forces that changes sign is harmonic, and the part that keeps its sign is anharmonic.

| Part | DFT's rms force (eV/Å) | The potential's over DFT's, by least squares | Rms miss |
| --- | --- | --- | --- |
| Harmonic | 0.3270 | 0.98 | 4% |
| Anharmonic | 0.0817 | 0.98 | 4% |

Scaling each set of constants to match DFT gives a further row. The expansion goes as the cubic constants over the square of the harmonic ones, γ as their plain ratio, B as the harmonic ones, and the entropy as −1.5R times their logarithm.

| Value | Source | Arithmetic | Change |
| --- | --- | --- | --- |
| Volume expansion, first order (10⁻⁶/K) | supercell, mesh and strain | 68.08 − 72.28 | −4.20 |
| Volume expansion, first order (10⁻⁶/K) | the two theories | 76.49 − 72.28 | 4.21 |
| Volume expansion, first order (10⁻⁶/K) | the potential against DFT | 72.28 × (0.98²/0.98 − 1) | −1.45 |
| Volume expansion, quasi-harmonic over volume (10⁻⁶/K) | the two theories | 72.28 − 76.49 | −4.21 |
| Volume expansion, quasi-harmonic over volume (10⁻⁶/K) | the fit's range | 69.28 − 76.49 | −7.21 |
| Volume expansion, quasi-harmonic over volume (10⁻⁶/K) | the potential against DFT | 76.49 × (0.98²/0.98 − 1) | −1.53 |
| Grüneisen parameter, αBV/Cv | supercell, mesh and strain | 1.07 − 1.14 | −0.07 |
| Grüneisen parameter, αBV/Cv | the two theories | 4.21 × 0.0157, which is BV/Cv in 10⁶ K | 0.07 |
| Grüneisen parameter, αBV/Cv | the potential against DFT | 1.14 × (0.98/0.98 − 1) | 0.00 |
| Cp (J/(K mol of atoms)) | supercell, mesh and strain | 24.84 − 25.04 | −0.20 |
| Cp (J/(K mol of atoms)) | the expansion's bar | 2 × 6.12/75.31 × 0.77, which is Cp − Cv; 75.31 is the sum of the principal expansions without their signs | 0.13 |
| Vibrational entropy (J/(K mol of atoms)) | supercell, mesh and strain | 47.03 − 47.00 | 0.03 |
| Vibrational entropy (J/(K mol of atoms)) | the potential against DFT | 1.5R × ln 0.98 | −0.25 |
| Static bulk modulus (GPa) | supercell, mesh and strain | 20.66 − 20.60 | 0.06 |
| Static bulk modulus (GPa) | the potential against DFT | 20.60 × (1/0.98 − 1) | 0.42 |
| Bulk modulus, quasi-harmonic over volume (GPa) | the fit's range | 20.99 − 19.36 | 1.63 |
| Bulk modulus, quasi-harmonic over volume (GPa) | the potential against DFT | 19.36 × (1/0.98 − 1) | 0.40 |

A value's bar is the root of the sum of the squares of its changes, and at least one in the last place that is printed.

### The polymorph's values

| At 300 K | Value | Error bar | The bar covers |
| --- | --- | --- | --- |
| Volume expansion, first order (10⁻⁶/K) | 72.3 | ±6.1 | supercell, mesh and strain; the two theories; the potential against DFT |
| Volume expansion, quasi-harmonic over volume (10⁻⁶/K) | 76.5 | ±8.5 | the two theories; the fit's range; the potential against DFT |
| Grüneisen parameter, αBV/Cv | 1.14 | ±0.10 | supercell, mesh and strain; the two theories; the potential against DFT |
| Cp (J/(K mol of atoms)) | 25.04 | ±0.24 | supercell, mesh and strain; the expansion's bar |
| Vibrational entropy (J/(K mol of atoms)) | 47.00 | ±0.25 | supercell, mesh and strain; the potential against DFT |
| Static bulk modulus (GPa) | 20.6 | ±0.4 | supercell, mesh and strain; the potential against DFT |
| Bulk modulus, quasi-harmonic over volume (GPa) | 19.4 | ±1.7 | the fit's range; the potential against DFT |
| Cp (J/(g K)) | 0.284 | ±0.003 | supercell, mesh and strain; the expansion's bar |
| Debye temperature of the hot limit, from the mean square frequency (K) | 225 | not calculated | nothing |

The linear expansion of S23 at 300 K, to first order and in 10⁻⁶/K, is:

| Run | Along a | Along b | Along c | Least principal value | Middle | Greatest |
| --- | --- | --- | --- | --- | --- | --- |
| Main | 31.6 | 24.2 | 16.6 | −1.5 | 21.6 | 52.2 |
| Repeated with other settings | 23.5 | 26.4 | 16.9 | 11.9 | 23.8 | 32.4 |

As a test, six supercells were drawn from the harmonic phonons' own distribution of displacements, with zero-point motion. This is the rms force that the harmonic constants miss in them, as a share of the whole, at the first of 100, 300 and 600 K where it passes 40%. A large share need not shift an element's mean frequency much.

| T (K) | All atoms of S23 | Mg | Fe | Zn | Br | Ag | Ba |
| --- | --- | --- | --- | --- | --- | --- | --- |
| 300 | 35% | 33% | 32% | 40% | 33% | 51% | 37% |
| 600 | 54% | 43% | 42% | 44% | 52% | 78% | 62% |

No bar covers anharmonicity beyond the quasi-harmonic level or the functional's error. The test against DFT enters only as overall ratios of the forces in a fixed cell, and strains nothing, so the potential's error can be far over these bars, most of all in the bulk modulus. The potential has no spins, so magnetic order, its heat capacity and its coupling to the lattice are left out. In S23 54% of the rms force at 600 K isn't harmonic, so its values at that temperature and above are rough. For Ag in S23 51% of the rms force isn't harmonic at 300 K, so that element's motion is rough from there. No separate long-range electric term is added to the phonons, so the splitting of longitudinal from transverse optical modes is missing at Γ and rough near it. Values above room temperature assume that the phase survives.

The route over volume fits a parabola to the phonons' free energy and entropy. On the same volumes, other polynomials give:

| T (K) | Fit | Volume expansion (10⁻⁶/K) | Bulk modulus (GPa) |
| --- | --- | --- | --- |
| 300 | Parabola, as above | 76.5 | 19.4 |
| 300 | Cubic | 67.7 | 20.5 |
| 300 | Quartic | 65.3 | 15.6 |

So these quasi-harmonic values hang on the fit's order, which no bar covers. The higher orders also follow the noise more, so they don't replace the parabola's.

## Thermal conductivity of the lattice of polymorph S23

The phonons here are calculated in the learned interatomic potential that was used for the structure search.

Phonons carry heat in two ways. Each mode travels as a particle until it is scattered, which gives κ = Σ c·v·v·τ/V from its heat capacity c, group velocity v and lifetime τ. Where branches lie closer together than their widths, heat also passes between them like a wave. That second part, the coherence, comes from the terms of the Green–Kubo formula that join two different branches at one wave vector, each weighted by a Lorentzian of their difference in frequency with the sum of their widths. It is negligible in simple crystals, but its share grows with temperature, and it can dominate in large or soft cells. Both need the modes' widths, and so the cubic part of the energy.

### Polymorph S23

The structure (54 atoms in the primitive cell) is at rest in the potential, and its harmonic constants come from a supercell of 216 atoms.

#### How anharmonic it is

Six supercells were drawn at each temperature from the harmonic phonons' own distribution of displacements, with zero-point motion and without modes under 0.3 THz. The measure is the rms of the force that the harmonic constants miss, over the rms of the whole force. Perturbation theory is taken here to be rough where that passes 0.4.

| T (K) | All atoms | Mg | Fe | Zn | Br | Ag | Ba |
| --- | --- | --- | --- | --- | --- | --- | --- |
| 100 | 0.208 | 0.233 | 0.178 | 0.218 | 0.200 | 0.318 | 0.227 |
| 300 | 0.350 | 0.332 | 0.316 | 0.398 | 0.332 | 0.513 | 0.375 |
| 600 | 0.545 | 0.428 | 0.418 | 0.439 | 0.519 | 0.780 | 0.616 |

#### Third-order force constants

Each atom of the primitive cell was moved by ±0.03 Å along each axis, together with each atom within 6.59 Å of it, in a supercell of 162 atoms. That took 76,104 supercells. From the force F on a third atom, Φ = −[F(+,+) − F(+,−) − F(−,+) + F(−,−)]/(4h²), where h is the step. The constants were kept for the 40,518 ordered sets of three atoms, the first in the primitive cell, that all lie within that range of one another. They should not depend on the order of the three, and averaging over the orders changed them by 2.06%. They should also sum to zero over any one atom, since moving the whole crystal costs nothing. The cut-off breaks that rule slightly, and restoring it changed them by 1.15%.

#### Widths

A mode decays into two others, or merges with one, at a rate given by the golden rule, and its width is that rate over 2π. The sum runs over a mesh of 75 wave vectors, of which 38 are distinct, with tetrahedra for the conservation of energy. Natural isotopes add a width that doesn't depend on temperature. Widths here are full widths in THz, and a lifetime is τ = 1/(2π × width). These are the optical modes at Γ. The rule fails for a mode that is wider than its frequency, and overstates the isotopes' width in a flat branch. No separate long-range electric term is added to the phonons, so the splitting of longitudinal from transverse optical modes is missing at Γ and rough near it.

| Mode | THz | Width at 100 K | 300 K | 600 K | From isotopes | Lifetime at 300 K (ps) |
| --- | --- | --- | --- | --- | --- | --- |
| 4 | 0.46 | 0.0371 | 0.1153 | 0.2314 | 0.0000 | 1.38 |
| 5 | 0.63 | 0.0965 | 0.2986 | 0.5991 | 0.0000 | 0.533 |
| 6 | 0.70 | 0.0290 | 0.0907 | 0.1821 | 0.0000 | 1.75 |
| 7 | 0.75 | 0.0333 | 0.1045 | 0.2099 | 0.0001 | 1.52 |
| 8 | 0.78 | 0.0288 | 0.0915 | 0.1840 | 0.0000 | 1.74 |
| 9 | 0.80 | 0.0391 | 0.1219 | 0.2448 | 0.0000 | 1.31 |
| 10 | 0.85 | 0.0276 | 0.0872 | 0.1752 | 0.0000 | 1.83 |
| 11 | 0.88 | 0.0633 | 0.1979 | 0.3974 | 0.0001 | 0.804 |
| 12 | 0.90 | 0.0320 | 0.1018 | 0.2048 | 0.0001 | 1.56 |
| 13 | 1.01 | 0.0371 | 0.1169 | 0.2349 | 0.0001 | 1.36 |
| 14 | 1.04 | 0.0499 | 0.1562 | 0.3139 | 0.0001 | 1.02 |
| 15 | 1.05 | 0.0431 | 0.1352 | 0.2716 | 0.0001 | 1.18 |
| 16 | 1.08 | 0.0468 | 0.1466 | 0.2945 | 0.0001 | 1.09 |
| 17 | 1.10 | 0.0549 | 0.1725 | 0.3466 | 0.0001 | 0.922 |
| 18 | 1.14 | 0.0373 | 0.1182 | 0.2377 | 0.0001 | 1.35 |
| 19 | 1.21 | 0.0422 | 0.1332 | 0.2678 | 0.0001 | 1.19 |
| 20 | 1.24 | 0.1109 | 0.3386 | 0.6784 | 0.0001 | 0.470 |
| 21 | 1.28 | 0.0414 | 0.1296 | 0.2603 | 0.0001 | 1.23 |
| 22 | 1.31 | 0.0480 | 0.1489 | 0.2988 | 0.0002 | 1.07 |
| 23 | 1.31 | 0.0375 | 0.1175 | 0.2360 | 0.0002 | 1.35 |
| 24 | 1.36 | 0.0487 | 0.1517 | 0.3045 | 0.0001 | 1.05 |
| 25 | 1.37 | 0.0522 | 0.1631 | 0.3275 | 0.0002 | 0.975 |
| 26 | 1.43 | 0.0679 | 0.2095 | 0.4201 | 0.0002 | 0.759 |
| 27 | 1.46 | 0.0451 | 0.1399 | 0.2807 | 0.0002 | 1.14 |
| 28 | 1.48 | 0.0557 | 0.1742 | 0.3499 | 0.0001 | 0.913 |
| 29 | 1.50 | 0.0505 | 0.1567 | 0.3146 | 0.0002 | 1.01 |
| 30 | 1.53 | 0.0420 | 0.1316 | 0.2645 | 0.0002 | 1.21 |
| 31 | 1.55 | 0.0782 | 0.2392 | 0.4794 | 0.0002 | 0.665 |
| 32 | 1.57 | 0.0364 | 0.1142 | 0.2293 | 0.0003 | 1.39 |
| 33 | 1.60 | 0.0417 | 0.1318 | 0.2653 | 0.0002 | 1.21 |
| 34 | 1.63 | 0.0452 | 0.1399 | 0.2808 | 0.0002 | 1.14 |
| 35 | 1.64 | 0.0495 | 0.1548 | 0.3110 | 0.0002 | 1.03 |
| 36 | 1.67 | 0.0861 | 0.2631 | 0.5273 | 0.0003 | 0.604 |
| 37 | 1.71 | 0.0876 | 0.2697 | 0.5408 | 0.0002 | 0.590 |
| 38 | 1.74 | 0.0454 | 0.1423 | 0.2859 | 0.0003 | 1.12 |
| 39 | 1.77 | 0.0422 | 0.1323 | 0.2659 | 0.0003 | 1.20 |
| 40 | 1.79 | 0.0501 | 0.1558 | 0.3127 | 0.0002 | 1.02 |
| 41 | 1.80 | 0.0457 | 0.1414 | 0.2836 | 0.0004 | 1.12 |
| 42 | 1.85 | 0.0609 | 0.1869 | 0.3746 | 0.0003 | 0.850 |
| 43 | 1.89 | 0.0602 | 0.1872 | 0.3758 | 0.0004 | 0.849 |
| 44 | 1.90 | 0.0483 | 0.1489 | 0.2987 | 0.0004 | 1.07 |
| 45 | 1.92 | 0.0489 | 0.1526 | 0.3064 | 0.0003 | 1.04 |
| 46 | 1.94 | 0.0505 | 0.1560 | 0.3130 | 0.0005 | 1.02 |
| 47 | 1.97 | 0.0465 | 0.1447 | 0.2905 | 0.0003 | 1.10 |
| 48 | 1.98 | 0.0612 | 0.1886 | 0.3783 | 0.0003 | 0.842 |
| 49 | 1.99 | 0.0650 | 0.2006 | 0.4024 | 0.0006 | 0.791 |
| 50 | 1.99 | 0.0622 | 0.1913 | 0.3836 | 0.0004 | 0.830 |
| 51 | 2.02 | 0.0454 | 0.1408 | 0.2827 | 0.0002 | 1.13 |
| 52 | 2.08 | 0.0566 | 0.1753 | 0.3520 | 0.0006 | 0.905 |
| 53 | 2.10 | 0.0506 | 0.1562 | 0.3134 | 0.0004 | 1.02 |
| 54 | 2.11 | 0.0590 | 0.1812 | 0.3633 | 0.0005 | 0.876 |
| 55 | 2.13 | 0.0448 | 0.1388 | 0.2785 | 0.0006 | 1.14 |
| 56 | 2.17 | 0.0445 | 0.1381 | 0.2772 | 0.0002 | 1.15 |
| 57 | 2.18 | 0.0518 | 0.1601 | 0.3213 | 0.0006 | 0.990 |
| 58 | 2.19 | 0.0627 | 0.1936 | 0.3885 | 0.0004 | 0.820 |
| 59 | 2.21 | 0.0585 | 0.1801 | 0.3613 | 0.0006 | 0.881 |
| 60 | 2.24 | 0.0625 | 0.1913 | 0.3834 | 0.0003 | 0.831 |
| 61 | 2.26 | 0.0613 | 0.1888 | 0.3788 | 0.0003 | 0.842 |
| 62 | 2.30 | 0.0573 | 0.1773 | 0.3559 | 0.0008 | 0.893 |
| 63 | 2.33 | 0.0520 | 0.1620 | 0.3257 | 0.0005 | 0.979 |
| 64 | 2.35 | 0.0671 | 0.2060 | 0.4132 | 0.0011 | 0.768 |
| 65 | 2.36 | 0.0699 | 0.2123 | 0.4253 | 0.0012 | 0.745 |
| 66 | 2.40 | 0.0594 | 0.1824 | 0.3657 | 0.0004 | 0.871 |
| 67 | 2.40 | 0.0623 | 0.1906 | 0.3820 | 0.0005 | 0.833 |
| 68 | 2.45 | 0.0707 | 0.2150 | 0.4308 | 0.0005 | 0.738 |
| 69 | 2.47 | 0.0664 | 0.2018 | 0.4042 | 0.0008 | 0.786 |
| 70 | 2.49 | 0.0557 | 0.1715 | 0.3440 | 0.0003 | 0.926 |
| 71 | 2.52 | 0.0878 | 0.2680 | 0.5370 | 0.0005 | 0.593 |
| 72 | 2.56 | 0.0584 | 0.1789 | 0.3587 | 0.0005 | 0.887 |
| 73 | 2.58 | 0.0582 | 0.1790 | 0.3590 | 0.0017 | 0.881 |
| 74 | 2.60 | 0.0702 | 0.2136 | 0.4279 | 0.0008 | 0.742 |
| 75 | 2.63 | 0.0584 | 0.1784 | 0.3575 | 0.0009 | 0.888 |
| 76 | 2.66 | 0.0615 | 0.1879 | 0.3767 | 0.0009 | 0.843 |
| 77 | 2.68 | 0.0740 | 0.2240 | 0.4486 | 0.0012 | 0.707 |
| 78 | 2.70 | 0.0691 | 0.2100 | 0.4206 | 0.0009 | 0.755 |
| 79 | 2.72 | 0.0520 | 0.1619 | 0.3253 | 0.0003 | 0.981 |
| 80 | 2.76 | 0.0740 | 0.2256 | 0.4522 | 0.0012 | 0.702 |
| 81 | 2.77 | 0.0600 | 0.1814 | 0.3632 | 0.0022 | 0.867 |
| 82 | 2.80 | 0.0524 | 0.1601 | 0.3209 | 0.0011 | 0.987 |
| 83 | 2.83 | 0.0637 | 0.1952 | 0.3914 | 0.0011 | 0.811 |
| 84 | 2.85 | 0.0726 | 0.2202 | 0.4410 | 0.0021 | 0.716 |
| 85 | 2.87 | 0.0700 | 0.2117 | 0.4239 | 0.0008 | 0.749 |
| 86 | 2.90 | 0.0650 | 0.1977 | 0.3962 | 0.0009 | 0.801 |
| 87 | 2.92 | 0.0647 | 0.1965 | 0.3937 | 0.0012 | 0.805 |
| 88 | 2.96 | 0.0619 | 0.1883 | 0.3773 | 0.0005 | 0.843 |
| 89 | 2.99 | 0.0618 | 0.1875 | 0.3757 | 0.0006 | 0.846 |
| 90 | 3.01 | 0.0701 | 0.2107 | 0.4216 | 0.0009 | 0.752 |
| 91 | 3.04 | 0.0664 | 0.2008 | 0.4021 | 0.0005 | 0.790 |
| 92 | 3.04 | 0.0534 | 0.1628 | 0.3264 | 0.0008 | 0.973 |
| 93 | 3.06 | 0.0696 | 0.2116 | 0.4241 | 0.0009 | 0.749 |
| 94 | 3.12 | 0.0764 | 0.2309 | 0.4624 | 0.0012 | 0.686 |
| 95 | 3.17 | 0.0574 | 0.1723 | 0.3447 | 0.0009 | 0.919 |
| 96 | 3.18 | 0.0508 | 0.1528 | 0.3057 | 0.0006 | 1.04 |
| 97 | 3.20 | 0.0537 | 0.1614 | 0.3230 | 0.0010 | 0.980 |
| 98 | 3.21 | 0.0637 | 0.1910 | 0.3822 | 0.0014 | 0.827 |
| 99 | 3.23 | 0.0649 | 0.1955 | 0.3913 | 0.0014 | 0.809 |
| 100 | 3.24 | 0.0551 | 0.1676 | 0.3360 | 0.0008 | 0.945 |
| 101 | 3.26 | 0.0713 | 0.2143 | 0.4288 | 0.0009 | 0.740 |
| 102 | 3.29 | 0.0663 | 0.1975 | 0.3949 | 0.0015 | 0.800 |
| 103 | 3.30 | 0.0655 | 0.1964 | 0.3929 | 0.0009 | 0.807 |
| 104 | 3.33 | 0.0621 | 0.1848 | 0.3695 | 0.0028 | 0.848 |
| 105 | 3.35 | 0.0584 | 0.1738 | 0.3474 | 0.0015 | 0.908 |
| 106 | 3.39 | 0.0652 | 0.1940 | 0.3879 | 0.0010 | 0.816 |
| 107 | 3.40 | 0.0735 | 0.2196 | 0.4392 | 0.0007 | 0.722 |
| 108 | 3.44 | 0.0650 | 0.1964 | 0.3934 | 0.0024 | 0.801 |
| 109 | 3.45 | 0.0745 | 0.2211 | 0.4418 | 0.0010 | 0.717 |
| 110 | 3.48 | 0.0612 | 0.1820 | 0.3638 | 0.0008 | 0.871 |
| 111 | 3.52 | 0.0624 | 0.1866 | 0.3734 | 0.0017 | 0.845 |
| 112 | 3.54 | 0.0642 | 0.1924 | 0.3851 | 0.0018 | 0.820 |
| 113 | 3.54 | 0.0638 | 0.1879 | 0.3754 | 0.0008 | 0.843 |
| 114 | 3.59 | 0.0670 | 0.1985 | 0.3966 | 0.0023 | 0.793 |
| 115 | 3.65 | 0.0708 | 0.2077 | 0.4146 | 0.0018 | 0.760 |
| 116 | 3.67 | 0.0622 | 0.1860 | 0.3722 | 0.0013 | 0.850 |
| 117 | 3.69 | 0.0713 | 0.2121 | 0.4240 | 0.0019 | 0.744 |
| 118 | 3.73 | 0.0588 | 0.1729 | 0.3453 | 0.0004 | 0.918 |
| 119 | 3.77 | 0.0754 | 0.2215 | 0.4423 | 0.0008 | 0.716 |
| 120 | 3.80 | 0.0726 | 0.2129 | 0.4250 | 0.0036 | 0.735 |
| 121 | 3.84 | 0.0644 | 0.1899 | 0.3794 | 0.0021 | 0.829 |
| 122 | 3.86 | 0.0778 | 0.2282 | 0.4555 | 0.0021 | 0.691 |
| 123 | 3.89 | 0.0677 | 0.2000 | 0.3996 | 0.0010 | 0.792 |
| 124 | 3.92 | 0.0710 | 0.2067 | 0.4124 | 0.0016 | 0.764 |
| 125 | 4.00 | 0.0874 | 0.2593 | 0.5183 | 0.0047 | 0.603 |
| 126 | 4.02 | 0.1060 | 0.3087 | 0.6157 | 0.0007 | 0.514 |
| 127 | 4.05 | 0.0992 | 0.2887 | 0.5759 | 0.0070 | 0.538 |
| 128 | 4.08 | 0.0730 | 0.2126 | 0.4240 | 0.0063 | 0.727 |
| 129 | 4.13 | 0.0741 | 0.2164 | 0.4318 | 0.0051 | 0.719 |
| 130 | 4.16 | 0.0689 | 0.2041 | 0.4079 | 0.0024 | 0.771 |
| 131 | 4.21 | 0.0754 | 0.2219 | 0.4431 | 0.0000 | 0.717 |
| 132 | 4.30 | 0.0592 | 0.1700 | 0.3387 | 0.0000 | 0.936 |
| 133 | 4.35 | 0.0534 | 0.1540 | 0.3069 | 0.0122 | 0.958 |
| 134 | 4.38 | 0.0568 | 0.1619 | 0.3222 | 0.0156 | 0.897 |
| 135 | 4.52 | 0.0971 | 0.2907 | 0.5818 | 0.0006 | 0.546 |
| 136 | 4.59 | 0.0497 | 0.1409 | 0.2802 | 0.0000 | 1.13 |
| 137 | 4.66 | 0.0866 | 0.2490 | 0.4960 | 0.0069 | 0.622 |
| 138 | 4.67 | 0.0722 | 0.2102 | 0.4194 | 0.0029 | 0.747 |
| 139 | 4.96 | 0.1247 | 0.3551 | 0.7068 | 0.0478 | 0.395 |
| 140 | 5.03 | 0.0929 | 0.2732 | 0.5458 | 0.0005 | 0.581 |
| 141 | 5.08 | 0.0937 | 0.2791 | 0.5581 | 0.0538 | 0.478 |
| 142 | 5.25 | 0.0961 | 0.2709 | 0.5385 | 0.0164 | 0.554 |
| 143 | 5.40 | 0.0748 | 0.2172 | 0.4334 | 0.0095 | 0.702 |
| 144 | 5.44 | 0.0938 | 0.2632 | 0.5231 | 0.0038 | 0.596 |
| 145 | 5.57 | 0.0652 | 0.1913 | 0.3821 | 0.1233 | 0.506 |
| 146 | 5.63 | 0.0698 | 0.2069 | 0.4138 | 0.0110 | 0.730 |
| 147 | 5.87 | 0.1144 | 0.3412 | 0.6827 | 0.1491 | 0.325 |
| 148 | 5.99 | 0.1551 | 0.4297 | 0.8530 | 0.2346 | 0.240 |
| 149 | 6.19 | 0.0946 | 0.2696 | 0.5368 | 0.0000 | 0.590 |
| 150 | 6.46 | 0.1023 | 0.3041 | 0.6084 | 0.1627 | 0.341 |
| 151 | 6.60 | 0.0848 | 0.2360 | 0.4685 | 0.0446 | 0.567 |
| 152 | 6.71 | 0.0818 | 0.2413 | 0.4827 | 0.0000 | 0.659 |
| 153 | 7.00 | 0.0942 | 0.2659 | 0.5288 | 0.0309 | 0.536 |
| 154 | 7.17 | 0.0851 | 0.2347 | 0.4655 | 0.0000 | 0.678 |
| 155 | 7.34 | 0.0842 | 0.2339 | 0.4648 | 0.0000 | 0.680 |
| 156 | 7.40 | 0.0777 | 0.2096 | 0.4145 | 0.0149 | 0.709 |
| 157 | 7.57 | 0.1045 | 0.2832 | 0.5604 | 0.1619 | 0.358 |
| 158 | 7.64 | 0.0746 | 0.2048 | 0.4059 | 0.0354 | 0.663 |
| 159 | 8.05 | 0.0878 | 0.2288 | 0.4505 | 0.6945 | 0.172 |
| 160 | 8.46 | 0.0662 | 0.1719 | 0.3383 | 0.0000 | 0.926 |
| 161 | 9.02 | 0.0592 | 0.1476 | 0.2890 | 0.0000 | 1.08 |
| 162 | 9.60 | 0.0616 | 0.1494 | 0.2914 | the rule fails | none |

Over the whole mesh at 300 K, with the branches numbered by frequency and the means weighted by heat capacity:

| Branch | Mean THz | Heat capacity (kJ/(m³ K)) | Mean speed (km/s) | Mean width (THz) | Particle conductivity (mW/(m K)) |
| --- | --- | --- | --- | --- | --- |
| 1 | 0.44 | 8.2 | 0.872 | 0.0906 | 7.4 |
| 2 | 0.52 | 8.2 | 0.839 | 0.0886 | 7.2 |
| 3 | 0.61 | 8.2 | 0.597 | 0.1205 | 3.0 |
| 4 | 0.66 | 8.3 | 0.539 | 0.1280 | 2.1 |
| 5 | 0.71 | 8.3 | 0.385 | 0.1383 | 0.8 |
| 6 | 0.75 | 8.3 | 0.314 | 0.1476 | 0.5 |
| 7 | 0.79 | 8.3 | 0.296 | 0.1234 | 0.5 |
| 8 | 0.83 | 8.3 | 0.318 | 0.1164 | 0.5 |
| 9 | 0.87 | 8.3 | 0.215 | 0.1054 | 0.2 |
| 10 | 0.91 | 8.3 | 0.248 | 0.1025 | 0.3 |
| 11 | 0.94 | 8.3 | 0.249 | 0.1170 | 0.3 |
| 12 | 0.98 | 8.3 | 0.217 | 0.1110 | 0.2 |
| 13 | 1.01 | 8.3 | 0.298 | 0.1193 | 0.4 |
| 14 | 1.05 | 8.3 | 0.197 | 0.1277 | 0.2 |
| 15 | 1.08 | 8.3 | 0.235 | 0.1252 | 0.2 |
| 16 | 1.11 | 8.3 | 0.229 | 0.1277 | 0.2 |
| 17 | 1.14 | 8.3 | 0.214 | 0.1400 | 0.2 |
| 18 | 1.17 | 8.3 | 0.221 | 0.1450 | 0.2 |
| 19 | 1.20 | 8.3 | 0.210 | 0.1453 | 0.2 |
| 20 | 1.23 | 8.3 | 0.182 | 0.1602 | 0.1 |
| 21 | 1.26 | 8.3 | 0.230 | 0.1571 | 0.2 |
| 22 | 1.29 | 8.3 | 0.203 | 0.1554 | 0.1 |
| 23 | 1.32 | 8.3 | 0.187 | 0.1650 | 0.1 |
| 24 | 1.35 | 8.3 | 0.196 | 0.1619 | 0.1 |
| 25 | 1.38 | 8.3 | 0.228 | 0.1643 | 0.2 |
| 26 | 1.41 | 8.3 | 0.197 | 0.1561 | 0.1 |
| 27 | 1.43 | 8.3 | 0.190 | 0.1666 | 0.1 |
| 28 | 1.46 | 8.3 | 0.187 | 0.1788 | 0.1 |
| 29 | 1.49 | 8.3 | 0.189 | 0.1596 | 0.1 |
| 30 | 1.51 | 8.3 | 0.199 | 0.1682 | 0.1 |
| 31 | 1.54 | 8.3 | 0.160 | 0.1625 | 0.1 |
| 32 | 1.56 | 8.3 | 0.205 | 0.1697 | 0.1 |
| 33 | 1.59 | 8.3 | 0.187 | 0.1621 | 0.1 |
| 34 | 1.61 | 8.3 | 0.200 | 0.1566 | 0.1 |
| 35 | 1.64 | 8.3 | 0.174 | 0.1668 | 0.1 |
| 36 | 1.66 | 8.3 | 0.180 | 0.1643 | 0.1 |
| 37 | 1.69 | 8.3 | 0.189 | 0.1737 | 0.1 |
| 38 | 1.72 | 8.3 | 0.181 | 0.1642 | 0.1 |
| 39 | 1.75 | 8.3 | 0.167 | 0.1681 | 0.1 |
| 40 | 1.77 | 8.3 | 0.184 | 0.1707 | 0.1 |
| 41 | 1.80 | 8.3 | 0.199 | 0.1707 | 0.1 |
| 42 | 1.82 | 8.2 | 0.193 | 0.1693 | 0.1 |
| 43 | 1.84 | 8.2 | 0.172 | 0.1644 | 0.1 |
| 44 | 1.87 | 8.2 | 0.180 | 0.1779 | 0.1 |
| 45 | 1.89 | 8.2 | 0.159 | 0.1788 | 0.1 |
| 46 | 1.92 | 8.2 | 0.157 | 0.1828 | 0.1 |
| 47 | 1.94 | 8.2 | 0.176 | 0.1813 | 0.1 |
| 48 | 1.96 | 8.2 | 0.166 | 0.1822 | 0.1 |
| 49 | 1.99 | 8.2 | 0.141 | 0.1743 | 0.1 |
| 50 | 2.01 | 8.2 | 0.154 | 0.1765 | 0.1 |
| 51 | 2.03 | 8.2 | 0.161 | 0.1804 | 0.1 |
| 52 | 2.06 | 8.2 | 0.192 | 0.1742 | 0.1 |
| 53 | 2.08 | 8.2 | 0.172 | 0.1813 | 0.1 |
| 54 | 2.10 | 8.2 | 0.173 | 0.1788 | 0.1 |
| 55 | 2.13 | 8.2 | 0.155 | 0.1746 | 0.1 |
| 56 | 2.15 | 8.2 | 0.202 | 0.1691 | 0.1 |
| 57 | 2.18 | 8.2 | 0.176 | 0.1799 | 0.1 |
| 58 | 2.20 | 8.2 | 0.162 | 0.1732 | 0.1 |
| 59 | 2.22 | 8.2 | 0.175 | 0.1803 | 0.1 |
| 60 | 2.25 | 8.2 | 0.175 | 0.1841 | 0.1 |
| 61 | 2.28 | 8.2 | 0.177 | 0.1810 | 0.1 |
| 62 | 2.30 | 8.2 | 0.140 | 0.1891 | 0.1 |
| 63 | 2.32 | 8.2 | 0.136 | 0.1952 | 0.1 |
| 64 | 2.35 | 8.2 | 0.153 | 0.1874 | 0.1 |
| 65 | 2.37 | 8.2 | 0.156 | 0.1936 | 0.1 |
| 66 | 2.39 | 8.2 | 0.150 | 0.1876 | 0.1 |
| 67 | 2.42 | 8.2 | 0.153 | 0.1908 | 0.1 |
| 68 | 2.45 | 8.2 | 0.147 | 0.1877 | 0.1 |
| 69 | 2.47 | 8.2 | 0.196 | 0.1915 | 0.1 |
| 70 | 2.50 | 8.2 | 0.144 | 0.1904 | 0.1 |
| 71 | 2.53 | 8.2 | 0.154 | 0.1911 | 0.1 |
| 72 | 2.55 | 8.2 | 0.147 | 0.1853 | 0.1 |
| 73 | 2.58 | 8.2 | 0.140 | 0.1974 | 0.1 |
| 74 | 2.60 | 8.2 | 0.147 | 0.1967 | 0.1 |
| 75 | 2.63 | 8.2 | 0.141 | 0.1946 | 0.1 |
| 76 | 2.65 | 8.2 | 0.162 | 0.1943 | 0.1 |
| 77 | 2.68 | 8.2 | 0.144 | 0.1861 | 0.1 |
| 78 | 2.70 | 8.2 | 0.170 | 0.1880 | 0.1 |
| 79 | 2.73 | 8.2 | 0.151 | 0.1860 | 0.1 |
| 80 | 2.75 | 8.2 | 0.143 | 0.1950 | 0.1 |
| 81 | 2.78 | 8.2 | 0.155 | 0.1953 | 0.1 |
| 82 | 2.80 | 8.2 | 0.155 | 0.1891 | 0.1 |
| 83 | 2.82 | 8.2 | 0.141 | 0.1875 | 0.1 |
| 84 | 2.85 | 8.2 | 0.128 | 0.1971 | 0.0 |
| 85 | 2.87 | 8.2 | 0.148 | 0.1932 | 0.1 |
| 86 | 2.90 | 8.2 | 0.155 | 0.1974 | 0.1 |
| 87 | 2.92 | 8.2 | 0.156 | 0.1964 | 0.1 |
| 88 | 2.94 | 8.2 | 0.125 | 0.1993 | 0.0 |
| 89 | 2.97 | 8.2 | 0.146 | 0.1957 | 0.1 |
| 90 | 3.00 | 8.2 | 0.141 | 0.2026 | 0.1 |
| 91 | 3.02 | 8.1 | 0.154 | 0.1910 | 0.1 |
| 92 | 3.05 | 8.1 | 0.142 | 0.1872 | 0.1 |
| 93 | 3.08 | 8.1 | 0.147 | 0.1830 | 0.1 |
| 94 | 3.10 | 8.1 | 0.162 | 0.1834 | 0.1 |
| 95 | 3.13 | 8.1 | 0.146 | 0.1865 | 0.1 |
| 96 | 3.15 | 8.1 | 0.147 | 0.1854 | 0.1 |
| 97 | 3.17 | 8.1 | 0.133 | 0.1852 | 0.1 |
| 98 | 3.20 | 8.1 | 0.138 | 0.1843 | 0.1 |
| 99 | 3.22 | 8.1 | 0.130 | 0.1886 | 0.0 |
| 100 | 3.24 | 8.1 | 0.139 | 0.1879 | 0.1 |
| 101 | 3.27 | 8.1 | 0.128 | 0.1898 | 0.0 |
| 102 | 3.29 | 8.1 | 0.145 | 0.1887 | 0.1 |
| 103 | 3.31 | 8.1 | 0.139 | 0.1962 | 0.1 |
| 104 | 3.34 | 8.1 | 0.147 | 0.1950 | 0.1 |
| 105 | 3.36 | 8.1 | 0.134 | 0.1947 | 0.0 |
| 106 | 3.38 | 8.1 | 0.118 | 0.1928 | 0.0 |
| 107 | 3.41 | 8.1 | 0.128 | 0.1964 | 0.0 |
| 108 | 3.44 | 8.1 | 0.138 | 0.1957 | 0.1 |
| 109 | 3.47 | 8.1 | 0.134 | 0.1951 | 0.0 |
| 110 | 3.50 | 8.1 | 0.116 | 0.2093 | 0.0 |
| 111 | 3.52 | 8.1 | 0.123 | 0.2062 | 0.0 |
| 112 | 3.55 | 8.1 | 0.134 | 0.2069 | 0.0 |
| 113 | 3.58 | 8.1 | 0.168 | 0.2012 | 0.1 |
| 114 | 3.61 | 8.1 | 0.154 | 0.2046 | 0.1 |
| 115 | 3.64 | 8.1 | 0.141 | 0.1973 | 0.1 |
| 116 | 3.68 | 8.1 | 0.134 | 0.1959 | 0.0 |
| 117 | 3.71 | 8.1 | 0.163 | 0.2009 | 0.1 |
| 118 | 3.75 | 8.1 | 0.151 | 0.2044 | 0.1 |
| 119 | 3.78 | 8.1 | 0.132 | 0.2075 | 0.0 |
| 120 | 3.81 | 8.1 | 0.153 | 0.2170 | 0.1 |
| 121 | 3.85 | 8.0 | 0.156 | 0.2127 | 0.1 |
| 122 | 3.90 | 8.0 | 0.196 | 0.2190 | 0.1 |
| 123 | 3.93 | 8.0 | 0.206 | 0.2330 | 0.1 |
| 124 | 3.96 | 8.0 | 0.152 | 0.2276 | 0.1 |
| 125 | 4.00 | 8.0 | 0.114 | 0.2587 | 0.0 |
| 126 | 4.04 | 8.0 | 0.119 | 0.2952 | 0.0 |
| 127 | 4.07 | 8.0 | 0.108 | 0.2422 | 0.0 |
| 128 | 4.11 | 8.0 | 0.135 | 0.2443 | 0.0 |
| 129 | 4.14 | 8.0 | 0.116 | 0.2429 | 0.0 |
| 130 | 4.18 | 8.0 | 0.119 | 0.2439 | 0.0 |
| 131 | 4.23 | 8.0 | 0.095 | 0.2169 | 0.0 |
| 132 | 4.32 | 8.0 | 0.097 | 0.1791 | 0.0 |
| 133 | 4.36 | 8.0 | 0.147 | 0.1892 | 0.1 |
| 134 | 4.43 | 8.0 | 0.192 | 0.1810 | 0.1 |
| 135 | 4.55 | 8.0 | 0.112 | 0.2652 | 0.0 |
| 136 | 4.61 | 7.9 | 0.074 | 0.2007 | 0.0 |
| 137 | 4.67 | 7.9 | 0.128 | 0.2447 | 0.0 |
| 138 | 4.70 | 7.9 | 0.104 | 0.2595 | 0.0 |
| 139 | 4.96 | 7.9 | 0.024 | 0.5052 | 0.0 |
| 140 | 5.07 | 7.9 | 0.095 | 0.2835 | 0.0 |
| 141 | 5.11 | 7.9 | 0.121 | 0.2939 | 0.0 |
| 142 | 5.28 | 7.8 | 0.153 | 0.3248 | 0.0 |
| 143 | 5.38 | 7.8 | 0.052 | 0.2806 | 0.0 |
| 144 | 5.47 | 7.8 | 0.102 | 0.2851 | 0.0 |
| 145 | 5.56 | 7.8 | 0.031 | 0.2845 | 0.0 |
| 146 | 5.66 | 7.8 | 0.083 | 0.2816 | 0.0 |
| 147 | 5.88 | 7.7 | 0.054 | 0.5712 | 0.0 |
| 148 | 6.02 | 7.7 | 0.161 | 0.5243 | 0.0 |
| 149 | 6.26 | 7.6 | 0.271 | 0.3474 | 0.1 |
| 150 | 6.49 | 7.6 | 0.124 | 0.4887 | 0.0 |
| 151 | 6.59 | 7.6 | 0.187 | 0.2943 | 0.1 |
| 152 | 6.80 | 7.5 | 0.340 | 0.2579 | 0.2 |
| 153 | 6.97 | 7.5 | 0.229 | 0.3113 | 0.1 |
| 154 | 7.09 | 7.5 | 0.196 | 0.3608 | 0.1 |
| 155 | 7.38 | 7.4 | 0.052 | 0.7491 | 0.0 |
| 156 | 7.48 | 7.4 | 0.358 | 0.3391 | 0.2 |
| 157 | 7.60 | 7.4 | 0.244 | 0.3694 | 0.1 |
| 158 | 7.68 | 7.3 | 0.251 | 0.2494 | 0.1 |
| 159 | 8.08 | 7.2 | 0.143 | 1.0264 | 0.0 |
| 160 | 8.51 | 7.1 | 0.168 | 0.2376 | 0.1 |
| 161 | 9.06 | 7.0 | 0.147 | 0.2698 | 0.0 |
| 162 | 9.57 | 6.9 | 0.077 | the rule fails | 0.0 |

The heat capacity comes to 1.31 MJ/(m³ K), and the last column to 0.0347 W/(m K). The mean mode moves at 0.18 km/s and has a width of 0.22 THz, against a mean spacing between branches of 9.59/162 = 0.059 THz. Weighted by the particle conductivity, the median speed is 0.84 km/s, the median lifetime 1.8 ps and the median mean free path 1.5 nm.

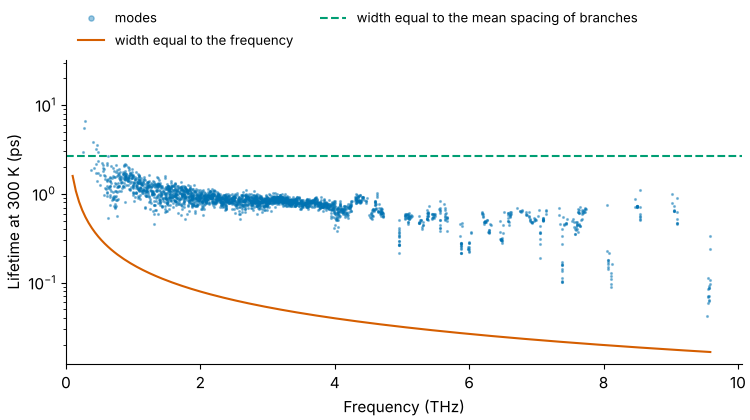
The lifetimes at 300 K of 2,500 modes of S23, picked at random from the mesh's distinct wave vectors. Modes below the dashed line overlap their neighbours, as do some above it where branches crowd. Below the solid line a mode would hardly oscillate, and none of those drawn lies there. The short lifetimes in flat branches from 9.6 THz up are probably artefacts of the rule for isotopes, which fails there.

#### The conductivity

Conductivities are in W/(m K). x, y and z are the Cartesian axes in which the conventional cell's unit vectors are a = (1.000, 0.000, 0.000), b = (−0.169, 0.986, 0.000), c = (−0.168, −0.158, 0.973).

| T (K) | xx | yy | zz | yz | xz | xy | Mean as particles | Mean between branches | Mean in total | Width ÷ frequency, capped at 100%, mean by heat capacity |
| --- | --- | --- | --- | --- | --- | --- | --- | --- | --- | --- |
| 50 | 0.346 | 0.300 | 0.308 | 0.010 | 0.001 | −0.032 | 0.206 | 0.112 | 0.318 | 1.4% |
| 100 | 0.302 | 0.256 | 0.284 | 0.005 | 0.012 | −0.016 | 0.102 | 0.179 | 0.281 | 2.7% |
| 150 | 0.290 | 0.245 | 0.279 | 0.003 | 0.015 | −0.012 | 0.069 | 0.203 | 0.271 | 4.0% |
| 200 | 0.283 | 0.238 | 0.275 | 0.002 | 0.016 | −0.009 | 0.052 | 0.214 | 0.266 | 5.3% |
| 300 | 0.274 | 0.231 | 0.270 | 0.002 | 0.016 | −0.007 | 0.035 | 0.224 | 0.259 | 7.9% |
| 400 | 0.268 | 0.227 | 0.267 | 0.001 | 0.015 | −0.006 | 0.026 | 0.228 | 0.254 | 10.5% |
| 500 | 0.264 | 0.224 | 0.263 | 0.001 | 0.014 | −0.005 | 0.021 | 0.229 | 0.250 | 13.1% |
| 600 | 0.260 | 0.221 | 0.260 | 0.001 | 0.013 | −0.005 | 0.017 | 0.230 | 0.247 | 15.7% |
| 750 | 0.255 | 0.218 | 0.256 | 0.001 | 0.012 | −0.005 | 0.014 | 0.229 | 0.243 | 19.6% |
| 900 | 0.250 | 0.215 | 0.252 | 0.000 | 0.011 | −0.005 | 0.012 | 0.227 | 0.239 | 23.5% |

At 300 K the principal values are 0.229, 0.257 and 0.289, and the terms between branches give 87% of the mean. From 300 to 600 K the mean goes as T to the power −0.07, where particles with a classical heat capacity would give −1. The value at 50 K hangs on few modes, and is the least sure.

With the heat capacity C, the mean conductivity gives the diffusivity κ/C, which sets how fast a change of temperature spreads, and the effusivity √(κC), which sets how much heat a surface takes up.

| T (K) | κ (W/(m K)) | C (MJ/(m³ K)) | Diffusivity (mm²/s) | Effusivity (W √s/(m² K)) |
| --- | --- | --- | --- | --- |
| 100 | 0.281 | 1.09 | 0.257 | 550 |
| 300 | 0.259 | 1.31 | 0.197 | 580 |
| 600 | 0.247 | 1.34 | 0.185 | 570 |

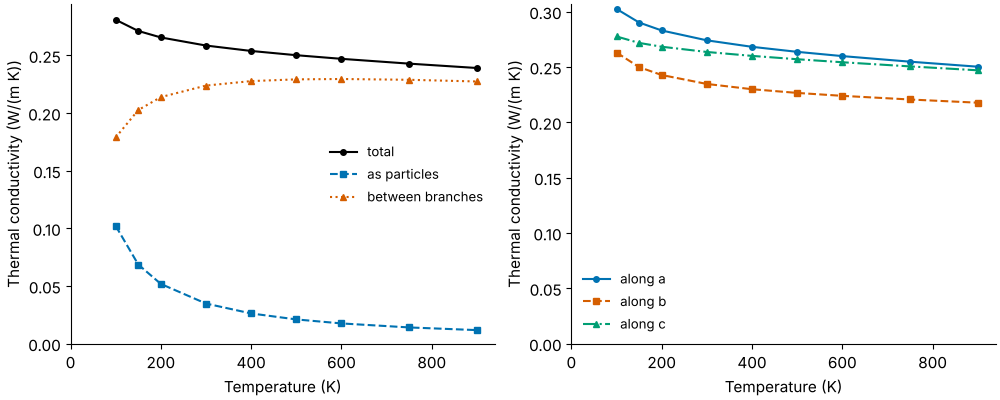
The lattice's thermal conductivity of S23, from the first run (on a mesh, with Lorentzian lines), as the mean over directions with its two parts (left), and in total along the conventional cell's axes (right).

#### Which phonons carry it

| Frequency (THz) | Particle conductivity at 300 K (mW/(m K)) |
| --- | --- |
| 0.00 to 0.48 | 13.3 |
| 0.48 to 0.96 | 9.7 |
| 0.96 to 1.44 | 3.0 |
| 1.44 to 1.92 | 2.1 |
| 1.92 to 2.40 | 1.6 |
| 2.40 to 2.88 | 1.2 |
| 2.88 to 3.36 | 1.1 |
| 3.36 to 3.84 | 0.8 |
| 3.84 to 4.32 | 0.5 |
| 4.32 to 4.80 | 0.3 |
| 4.80 to 5.28 | 0.1 |
| 5.28 to 5.76 | 0.0 |
| 5.76 to 6.24 | 0.1 |
| 6.24 to 6.72 | 0.1 |
| 6.72 to 7.20 | 0.4 |
| 7.20 to 7.68 | 0.3 |
| 7.68 to 8.16 | 0.1 |
| 8.16 to 8.64 | 0.1 |
| 8.64 to 9.12 | 0.0 |
| 9.12 to 9.60 | 0.0 |

| Mean free path up to (nm) | Share of the particle conductivity |
| --- | --- |
| 0.060 | 0.5% |
| 0.12 | 4.7% |
| 0.24 | 20.1% |
| 0.48 | 34.4% |
| 0.96 | 44.4% |
| 1.9 | 55.6% |
| 3.9 | 66.3% |
| 7.7 | 88.5% |

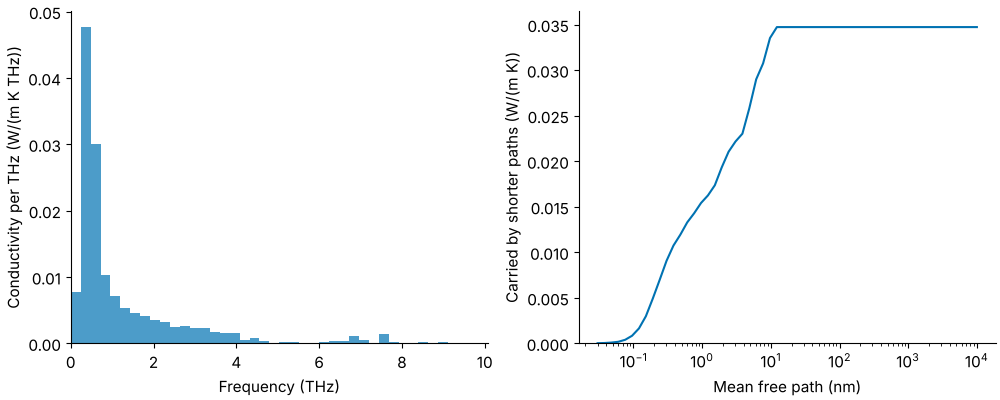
Which phonons of S23 carry the particle part of the conductivity at 300 K, by frequency (left) and accumulated over mean free path (right). Half of it comes from under 0.6 THz, and half from paths shorter than 1.5 nm.

Walls a distance L apart add a rate of about v/L to each mode. This is the mean conductivity with them, taking the terms between branches as unchanged, beside that of an isotopically pure crystal.

| T (K) | Large crystal | L = 10 nm | L = 30 nm | L = 100 nm | L = 1,000 nm | No isotopes |
| --- | --- | --- | --- | --- | --- | --- |
| 100 | 0.281 | 0.244 | 0.261 | 0.273 | 0.280 | 0.282 |
| 300 | 0.259 | 0.252 | 0.256 | 0.258 | 0.258 | 0.259 |
| 600 | 0.247 | 0.245 | 0.246 | 0.247 | 0.247 | 0.247 |

#### Convergence

At 300 K, as means over directions in W/(m K):

| Run | Wave vectors | Range of the constants (Å) | As particles | Between branches | Total |
| --- | --- | --- | --- | --- | --- |
| Main | 75 | 6.59 | 0.035 | 0.224 | 0.259 |
| Coarser mesh | 32 | 6.59 | 0.025 | 0.227 | 0.252 |
| Coarser mesh and shorter range | 32 | 5.41 | 0.025 | 0.227 | 0.252 |

The bar below also uses the test against r²SCAN+rVV10 that was made for the thermal expansion, in which the potential's harmonic forces were 0.98 times DFT's, and its anharmonic ones 0.98 times.

The runs' differences give an error bar on the mean at 300 K. Where the finer mesh gives more, what a mesh misses is taken to go as its spacing. The particle part goes as the harmonic constants to the power 3.5, over the square of the cubic ones, and the coherence roughly as the root of the harmonic ones. Scaling each set to match DFT's forces gives the last two rows.

| Source | Arithmetic | Change (W/(m K)) |
| --- | --- | --- |
| Mesh, carried on to an endless one | (0.259 − 0.252)/(∛(75/32) − 1) | 0.021 |
| Range of the constants | 0.252 − 0.252 | 0.000 |
| The potential against DFT, in the particle part | 0.035 × (0.98²/0.98^3.5 − 1) | 0.001 |
| The potential against DFT, in the coherence | 0.224 × (1/√0.98 − 1) | 0.002 |

The root of the sum of their squares is 0.021 W/(m K).

A finite mesh misses the longest sound waves, and relaxation times treat collisions that keep the crystal momentum as if they resisted the flow. Both tend to make the value too low, and leaving out four-phonon scattering and defects makes it too high.

### The polymorph's values

At 300 K the mean is 0.259 ± 0.021 W/(m K). That bar is the mean's alone, and covers the mesh and the range of the third-order constants, and the potential's difference from DFT. It doesn't cover the harmonic supercell's size, four-phonon scattering, the shift of frequencies with temperature or defects, which may matter more.

At 300 K S23 conducts 0.274, 0.235 and 0.264 W/(m K) along its conventional axes a, b and c. Half of its particle part comes from mean free paths under 1.5 nm, and grains of 30 nm would bring the mean down to 0.256 W/(m K).

The potential has no spins, so magnetic order, its heat capacity and its coupling to the lattice are left out. In S23 54% of the rms force at 600 K isn't harmonic, so its values at that temperature and above are rough. For Ag in S23 51% of the rms force isn't harmonic at 300 K, so that element's motion is rough from there. No separate long-range electric term is added to the phonons, so the splitting of longitudinal from transverse optical modes is missing at Γ and rough near it. The values are for a perfect crystal, and assume that the phase survives at each temperature.



Further known sources of error: the mesh of k-points or wave vectors.

## Powder patterns and thermal motion of polymorph S23

DFT here is VASP in r²SCAN+rVV10.

The phonons here are calculated in the learned interatomic potential that was used for the structure search.

A powder pattern is how a laboratory would recognise the phase. The lines' places follow from the cell by Bragg's law, λ = 2d sin θ, and their strengths from the structure factor F = Σ f·exp(−2π² g·U·g)·exp(2πi g·r), summed over the atoms. Here g is the reciprocal vector of length 1/d, r an atom's place, U its tensor of mean square displacements, and f its scattering strength. For X-rays f starts at the atomic number and falls with sin θ/λ, and for neutrons it's a fixed length, which doesn't grow with the atomic number. Both come from standard tables for neutral, natural atoms. The wavelength is set to λ = 1.5406 Å (copper Kα₁) throughout.

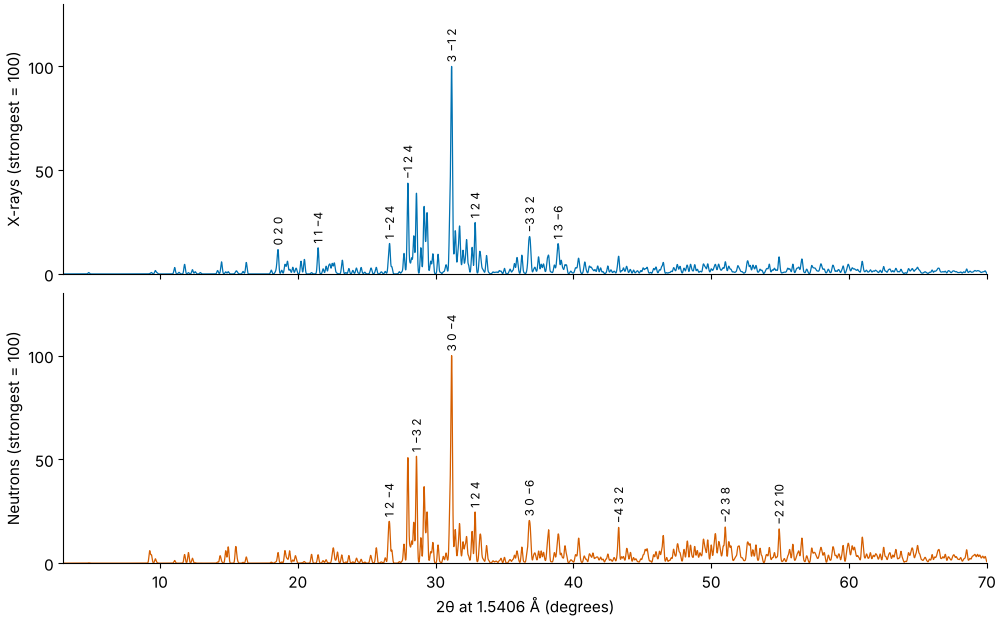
The calculated powder pattern of S23, for X-rays (top) and neutrons (bottom). Lines are given a full width of 0.12°, and some strong peaks are labelled, in the conventional cell of S23, by the reflection that adds the most at their top.

### Polymorph S23

DFT's static cell, in P1, has a = 9.667, b = 9.735 and c = 18.673 Å, with α = 97.4°, β = 99.7° and γ = 99.8°. The thermal strain comes from the learned potential's phonons in twelve strained cells. To first order it is the elastic compliance times Σ E·γ/V, where E is a mode's energy with its zero-point part, γ its Grüneisen tensor and V the volume. At 300 K that gives 0.98%, 0.75% and 0.53% along a, b and c. The cell then has a = 9.761, b = 9.808 and c = 18.773 Å, with α = 96.5°, β = 100.0° and γ = 100.2°, which is 2.3% larger in volume. The fractional coordinates are left as DFT's.

#### Thermal motion

An atom of mass m has U = Σ E·e·e*/(m·ω²), averaged over the mesh's wave vectors and summed over the branches, where E is a mode's energy with its zero-point part and e the atom's part of its eigenvector. These come from the learned potential's harmonic phonons, on a mesh of 8×8×4. A finite mesh misses a little of the longest waves' motion. At 300 K the distinct sites have the following, in Å², with B = 8π²U for the mean.

| Element and Wyckoff letter | x | y | z | Least U | Middle | Greatest | Mean U | B |
| --- | --- | --- | --- | --- | --- | --- | --- | --- |
| Mg a | 0.6651 | 0.0584 | 0.6669 | 0.0179 | 0.0206 | 0.0397 | 0.0261 | 2.06 |
| Mg a | 0.8466 | 0.6288 | 0.0792 | 0.0160 | 0.0236 | 0.0294 | 0.0230 | 1.82 |
| Fe a | 0.0900 | 0.1763 | 0.8422 | 0.0160 | 0.0173 | 0.0214 | 0.0183 | 1.44 |
| Fe a | 0.0492 | 0.1703 | 0.3351 | 0.0166 | 0.0185 | 0.0214 | 0.0188 | 1.49 |
| Zn a | 0.7917 | 0.6286 | 0.5890 | 0.0172 | 0.0237 | 0.0363 | 0.0257 | 2.03 |
| Zn a | 0.6868 | 0.1741 | 0.1748 | 0.0194 | 0.0205 | 0.0406 | 0.0268 | 2.12 |
| Br a | 0.2569 | 0.2424 | 0.9622 | 0.0160 | 0.0205 | 0.0623 | 0.0329 | 2.60 |
| Br a | 0.2080 | 0.4266 | 0.6457 | 0.0209 | 0.0218 | 0.0303 | 0.0243 | 1.92 |
| Br a | 0.8653 | 0.5152 | 0.9522 | 0.0180 | 0.0198 | 0.0299 | 0.0226 | 1.78 |
| Br a | 0.7574 | 0.8484 | 0.5477 | 0.0180 | 0.0212 | 0.0325 | 0.0239 | 1.89 |
| Br a | 0.5035 | 0.9276 | 0.9015 | 0.0173 | 0.0186 | 0.0258 | 0.0206 | 1.62 |
| Br a | 0.4295 | 0.0794 | 0.5825 | 0.0155 | 0.0243 | 0.0350 | 0.0250 | 1.97 |
| Br a | 0.6678 | 0.2714 | 0.7665 | 0.0210 | 0.0230 | 0.0440 | 0.0293 | 2.32 |
| Br a | 0.4658 | 0.5468 | 0.8626 | 0.0188 | 0.0213 | 0.0332 | 0.0244 | 1.93 |
| Br a | 0.0641 | 0.3960 | 0.8153 | 0.0206 | 0.0254 | 0.0500 | 0.0320 | 2.53 |
| Br a | 0.1194 | 0.8324 | 0.9125 | 0.0174 | 0.0247 | 0.0416 | 0.0279 | 2.20 |
| Br a | 0.9216 | 0.0066 | 0.7349 | 0.0162 | 0.0217 | 0.0359 | 0.0246 | 1.94 |
| Br a | 0.8913 | 0.1124 | 0.9143 | 0.0157 | 0.0221 | 0.0237 | 0.0205 | 1.62 |
| Br a | 0.8064 | 0.2293 | 0.5958 | 0.0184 | 0.0192 | 0.0331 | 0.0235 | 1.86 |
| Br a | 0.8851 | 0.6129 | 0.7135 | 0.0167 | 0.0237 | 0.0272 | 0.0225 | 1.78 |
| Br a | 0.5432 | 0.4963 | 0.5758 | 0.0191 | 0.0243 | 0.0307 | 0.0247 | 1.95 |
| Br a | 0.5482 | 0.8267 | 0.7085 | 0.0182 | 0.0227 | 0.0368 | 0.0259 | 2.04 |
| Br a | 0.1409 | 0.7882 | 0.6141 | 0.0179 | 0.0198 | 0.0405 | 0.0261 | 2.06 |
| Br a | 0.2826 | 0.1175 | 0.7772 | 0.0165 | 0.0284 | 0.0373 | 0.0274 | 2.16 |
| Br a | 0.2289 | 0.2350 | 0.4554 | 0.0146 | 0.0211 | 0.0336 | 0.0231 | 1.82 |
| Br a | 0.2056 | 0.4160 | 0.1532 | 0.0202 | 0.0311 | 0.0586 | 0.0366 | 2.89 |
| Br a | 0.8613 | 0.5102 | 0.4795 | 0.0181 | 0.0215 | 0.0311 | 0.0236 | 1.86 |
| Br a | 0.7676 | 0.8503 | 0.0394 | 0.0168 | 0.0214 | 0.0235 | 0.0205 | 1.62 |
| Br a | 0.4877 | 0.9183 | 0.3933 | 0.0165 | 0.0206 | 0.0633 | 0.0335 | 2.64 |
| Br a | 0.4497 | 0.0677 | 0.1050 | 0.0193 | 0.0261 | 0.0593 | 0.0349 | 2.76 |
| Br a | 0.6437 | 0.3237 | 0.2784 | 0.0181 | 0.0256 | 0.0446 | 0.0294 | 2.32 |
| Br a | 0.4397 | 0.5305 | 0.3750 | 0.0190 | 0.0245 | 0.0298 | 0.0244 | 1.93 |
| Br a | 0.0367 | 0.4047 | 0.3230 | 0.0173 | 0.0247 | 0.0339 | 0.0253 | 2.00 |
| Br a | 0.0912 | 0.8133 | 0.4123 | 0.0187 | 0.0222 | 0.0292 | 0.0234 | 1.84 |
| Br a | 0.8589 | 0.0320 | 0.2247 | 0.0175 | 0.0245 | 0.0637 | 0.0352 | 2.78 |
| Br a | 0.8704 | 0.0968 | 0.4120 | 0.0161 | 0.0256 | 0.0362 | 0.0260 | 2.05 |
| Br a | 0.8183 | 0.2675 | 0.0883 | 0.0177 | 0.0284 | 0.0450 | 0.0304 | 2.40 |
| Br a | 0.8820 | 0.6427 | 0.2185 | 0.0157 | 0.0176 | 0.0340 | 0.0224 | 1.77 |
| Br a | 0.5745 | 0.4941 | 0.0633 | 0.0163 | 0.0201 | 0.0256 | 0.0206 | 1.63 |
| Br a | 0.5217 | 0.7580 | 0.2065 | 0.0180 | 0.0197 | 0.0295 | 0.0224 | 1.77 |
| Br a | 0.1282 | 0.7699 | 0.1043 | 0.0165 | 0.0181 | 0.0301 | 0.0216 | 1.70 |
| Br a | 0.2273 | 0.0905 | 0.2717 | 0.0178 | 0.0330 | 0.0479 | 0.0329 | 2.60 |
| Ag a | 0.4476 | 0.3372 | 0.6855 | 0.0234 | 0.0743 | 0.0837 | 0.0605 | 4.77 |
| Ag a | 0.4853 | 0.4638 | 0.1961 | 0.0309 | 0.0445 | 0.0586 | 0.0447 | 3.53 |
| Ba a | 0.0800 | 0.0836 | 0.5843 | 0.0179 | 0.0188 | 0.0502 | 0.0290 | 2.29 |
| Ba a | 0.5816 | 0.2635 | 0.9239 | 0.0152 | 0.0228 | 0.0274 | 0.0218 | 1.72 |
| Ba a | 0.2356 | 0.5799 | 0.4973 | 0.0161 | 0.0198 | 0.0435 | 0.0265 | 2.09 |
| Ba a | 0.2494 | 0.7238 | 0.7717 | 0.0150 | 0.0200 | 0.0343 | 0.0231 | 1.82 |
| Ba a | 0.7656 | 0.7663 | 0.8553 | 0.0159 | 0.0199 | 0.0235 | 0.0198 | 1.56 |
| Ba a | 0.0832 | 0.0897 | 0.0811 | 0.0190 | 0.0208 | 0.0310 | 0.0236 | 1.86 |
| Ba a | 0.5738 | 0.2462 | 0.4473 | 0.0199 | 0.0216 | 0.0318 | 0.0244 | 1.93 |
| Ba a | 0.4032 | 0.7387 | 0.0222 | 0.0159 | 0.0198 | 0.0296 | 0.0217 | 1.72 |
| Ba a | 0.2318 | 0.7121 | 0.2708 | 0.0142 | 0.0163 | 0.0285 | 0.0196 | 1.55 |
| Ba a | 0.7369 | 0.7434 | 0.3624 | 0.0149 | 0.0201 | 0.0342 | 0.0231 | 1.82 |

| T (K) | Mean U of Mg | Mean U of Fe | Mean U of Zn | Mean U of Br | Mean U of Ag | Mean U of Ba |
| --- | --- | --- | --- | --- | --- | --- |
| 0 | 0.0043 | 0.0024 | 0.0028 | 0.0029 | 0.0038 | 0.0021 |
| 100 | 0.0094 | 0.0067 | 0.0093 | 0.0092 | 0.0178 | 0.0080 |
| 200 | 0.0168 | 0.0126 | 0.0177 | 0.0176 | 0.0351 | 0.0156 |
| 300 | 0.0245 | 0.0185 | 0.0263 | 0.0262 | 0.0526 | 0.0233 |
| 400 | 0.0324 | 0.0246 | 0.0349 | 0.0349 | 0.0700 | 0.0310 |
| 600 | 0.0483 | 0.0367 | 0.0523 | 0.0522 | 0.1049 | 0.0464 |
| 900 | 0.0722 | 0.0550 | 0.0783 | 0.0783 | 0.1574 | 0.0695 |

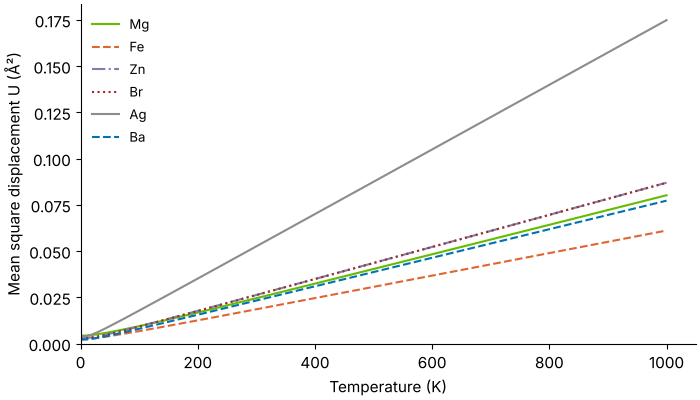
The harmonic mean square displacement along one direction in S23, averaged over directions and over each element's atoms. What remains at 0 K is zero-point motion.

#### The strongest X-ray line, worked through

For 3 −1 2, d = 2.8689 Å, so 2θ = 31.15° and sin θ/λ = 0.1743 per Å. Each element's sum is over its atoms in the calculated cell of 54, and holds their phases and thermal factors.

| Element | f (electrons) | Sum, real part | Imaginary part |
| --- | --- | --- | --- |
| Mg | 9.10 | 0.740 | 1.350 |
| Fe | 20.94 | −0.408 | −1.712 |
| Zn | 25.21 | 0.912 | 0.525 |
| Br | 28.93 | −12.148 | 14.812 |
| Ag | 39.71 | −1.352 | 1.261 |
| Ba | 46.26 | −3.642 | 5.083 |

Adding f times each sum gives |F| = 894.4 electrons. The line's strength is |F|² times the number of equivalent reflections, 2, times the Lorentz and polarisation factor (1 + cos²2θ)/(sin²θ·cos θ) = 24.9. Neutrons have the same form without the factor 1 + cos²2θ.

#### Lines

From 2θ = 3.1° to 70°, 804 distinct reflections reach 1% of the strongest for X-rays or for neutrons. These are the 150 strongest. Reflections that overlap are listed apart.

| h k l | d (Å) | 2θ (°) | Equivalents | X-ray F (electrons) | X-ray strength (strongest = 100) | Neutron F (fm) | Neutron strength (strongest = 100) |
| --- | --- | --- | --- | --- | --- | --- | --- |
| 0 1 0 | 9.5458 | 9.26 | 2 | 15.8 | 0.4 | 19.6 | 13.3 |
| 1 0 0 | 9.4157 | 9.39 | 2 | 33.2 | 1.6 | 16.0 | 8.6 |
| 0 1 1 | 7.9870 | 11.07 | 2 | 83.0 | 7.3 | 10.9 | 2.9 |
| 1 −1 0 | 7.4991 | 11.79 | 2 | 108.1 | 10.9 | 21.0 | 9.4 |
| 1 0 −2 | 7.3266 | 12.07 | 2 | 41.2 | 1.5 | 23.7 | 11.6 |
| 0 1 2 | 6.1588 | 14.37 | 2 | 26.4 | 0.4 | 23.4 | 7.9 |
| 1 1 0 | 6.1170 | 14.47 | 2 | 146.0 | 13.1 | 9.8 | 1.4 |
| 1 0 2 | 5.9897 | 14.78 | 2 | 63.4 | 2.4 | 31.5 | 13.6 |
| −1 1 2 | 5.9184 | 14.96 | 2 | 66.9 | 2.6 | 36.5 | 17.8 |
| 1 1 −2 | 5.7113 | 15.50 | 2 | 63.5 | 2.2 | 36.5 | 16.6 |
| 1 1 1 | 5.4442 | 16.27 | 2 | 163.9 | 13.0 | 24.4 | 6.8 |
| 0 2 0 | 4.7729 | 18.58 | 2 | 264.2 | 25.8 | 35.9 | 11.3 |
| 1 −2 0 | 4.6508 | 19.07 | 2 | 164.0 | 9.4 | 39.5 | 13.0 |
| 2 −1 0 | 4.6053 | 19.26 | 2 | 176.2 | 10.7 | 18.1 | 2.7 |
| 0 0 4 | 4.5698 | 19.41 | 2 | 94.2 | 3.0 | 32.5 | 8.5 |
| 0 2 −2 | 4.5160 | 19.64 | 2 | 151.3 | 7.6 | 20.9 | 3.4 |
| 0 1 −4 | 4.3843 | 20.24 | 2 | 216.1 | 14.5 | 7.3 | 0.4 |
| −2 1 2 | 4.3317 | 20.49 | 2 | 229.7 | 16.0 | 13.5 | 1.3 |
| 1 −2 2 | 4.2261 | 21.00 | 2 | 72.1 | 1.5 | 37.4 | 9.6 |
| 1 1 −4 | 4.1334 | 21.48 | 2 | 323.2 | 28.6 | 36.6 | 8.8 |
| 2 1 −1 | 4.0259 | 22.06 | 2 | 182.7 | 8.7 | 23.5 | 3.5 |
| 0 2 2 | 3.9935 | 22.24 | 2 | 175.0 | 7.8 | 8.1 | 0.4 |
| −1 1 4 | 3.9759 | 22.34 | 2 | 196.5 | 9.8 | 0.5 | 0.0 |
| 1 2 0 | 3.9491 | 22.50 | 2 | 202.8 | 10.2 | 27.5 | 4.6 |
| 1 2 −2 | 3.9334 | 22.59 | 2 | 82.8 | 1.7 | 45.7 | 12.5 |
| 2 1 0 | 3.9212 | 22.66 | 2 | 212.8 | 11.1 | 21.1 | 2.7 |
| 2 0 2 | 3.8827 | 22.89 | 2 | 43.1 | 0.4 | 45.3 | 12.0 |
| 1 −1 4 | 3.8327 | 23.19 | 2 | 127.7 | 3.8 | 38.4 | 8.4 |
| 1 0 4 | 3.8233 | 23.25 | 2 | 239.9 | 13.4 | 13.8 | 1.1 |
| 2 −2 0 | 3.7495 | 23.71 | 2 | 166.4 | 6.2 | 39.1 | 8.3 |
| −1 2 3 | 3.6158 | 24.60 | 2 | 188.4 | 7.3 | 28.8 | 4.2 |
| −2 1 4 | 3.4631 | 25.70 | 2 | 194.9 | 7.2 | 59.6 | 16.6 |
| 1 2 −4 | 3.3503 | 26.58 | 2 | 272.2 | 13.0 | 82.7 | 30.0 |
| 2 1 2 | 3.3395 | 26.67 | 2 | 260.7 | 11.8 | 63.5 | 17.5 |
| 1 −2 4 | 3.3391 | 26.68 | 2 | 299.9 | 15.7 | 57.4 | 14.3 |
| 1 1 4 | 3.3206 | 26.83 | 2 | 215.0 | 7.9 | 56.8 | 13.9 |
| 1 −3 0 | 3.2169 | 27.71 | 2 | 333.0 | 17.8 | 64.9 | 17.0 |
| −1 2 4 | 3.1855 | 27.99 | 2 | 753.8 | 89.3 | 158.7 | 100.0 |
| 0 3 0 | 3.1819 | 28.02 | 2 | 316.4 | 15.7 | 66.6 | 17.6 |
| 3 0 −2 | 3.1683 | 28.14 | 2 | 260.3 | 10.5 | 63.4 | 15.8 |
| 0 3 −2 | 3.1546 | 28.27 | 2 | 334.1 | 17.2 | 75.3 | 22.1 |
| 3 0 0 | 3.1386 | 28.41 | 2 | 475.9 | 34.5 | 99.3 | 38.0 |
| 2 2 −2 | 3.1190 | 28.60 | 2 | 408.4 | 25.0 | 81.7 | 25.4 |
| 1 −3 2 | 3.1163 | 28.62 | 2 | 673.3 | 67.9 | 156.6 | 93.2 |
| 1 0 −6 | 3.0838 | 28.93 | 2 | 428.6 | 26.9 | 84.5 | 26.6 |
| 2 −1 4 | 3.0616 | 29.14 | 2 | 353.6 | 18.0 | 78.0 | 22.4 |
| 2 2 0 | 3.0585 | 29.17 | 2 | 611.3 | 53.8 | 127.0 | 59.2 |
| 0 0 6 | 3.0465 | 29.29 | 2 | 345.4 | 17.0 | 64.7 | 15.2 |
| 0 1 −6 | 3.0364 | 29.39 | 2 | 663.1 | 62.3 | 118.9 | 51.2 |
| 1 1 −6 | 3.0103 | 29.65 | 2 | 281.0 | 11.0 | 53.3 | 10.1 |
| 2 0 4 | 2.9949 | 29.81 | 2 | 403.9 | 22.4 | 77.7 | 21.3 |
| −1 3 2 | 2.9587 | 30.18 | 2 | 352.4 | 16.6 | 67.0 | 15.4 |
| 2 −3 0 | 2.9228 | 30.56 | 2 | 132.0 | 2.3 | 46.6 | 7.3 |
| 3 −2 0 | 2.9039 | 30.76 | 2 | 249.7 | 8.0 | 54.7 | 9.9 |
| 1 3 −2 | 2.8801 | 31.03 | 2 | 370.9 | 17.3 | 70.6 | 16.3 |
| 3 1 −2 | 2.8796 | 31.03 | 2 | 499.8 | 31.5 | 90.7 | 26.9 |
| 0 3 2 | 2.8749 | 31.08 | 2 | 463.4 | 27.0 | 86.9 | 24.6 |
| 3 −1 2 | 2.8689 | 31.15 | 2 | 894.4 | 100.0 | 164.7 | 88.0 |
| 3 0 −4 | 2.8669 | 31.17 | 2 | 858.3 | 91.9 | 172.4 | 96.2 |
| −1 1 6 | 2.8640 | 31.20 | 2 | 639.6 | 51.0 | 127.0 | 52.1 |
| 2 2 −4 | 2.8556 | 31.30 | 2 | 324.9 | 13.1 | 53.3 | 9.1 |
| 1 3 0 | 2.8460 | 31.41 | 2 | 305.6 | 11.5 | 54.3 | 9.4 |
| −3 2 2 | 2.8453 | 31.42 | 2 | 339.0 | 14.1 | 64.3 | 13.2 |
| 2 −2 4 | 2.8417 | 31.46 | 2 | 477.1 | 27.9 | 73.3 | 17.1 |
| 2 0 −6 | 2.8270 | 31.62 | 2 | 408.0 | 20.1 | 54.2 | 9.3 |
| 3 1 0 | 2.8182 | 31.72 | 2 | 390.9 | 18.4 | 82.5 | 21.3 |
| −3 1 4 | 2.8165 | 31.75 | 2 | 294.7 | 10.4 | 46.6 | 6.8 |
| 0 3 −4 | 2.8155 | 31.76 | 2 | 450.8 | 24.4 | 67.2 | 14.1 |
| 2 −3 2 | 2.7949 | 32.00 | 2 | 447.5 | 23.6 | 82.8 | 21.1 |
| 1 −1 6 | 2.7827 | 32.14 | 2 | 312.8 | 11.4 | 68.2 | 14.2 |
| −2 3 2 | 2.7731 | 32.25 | 2 | 571.3 | 37.9 | 95.3 | 27.6 |
| 0 2 −6 | 2.7615 | 32.39 | 2 | 288.7 | 9.6 | 49.6 | 7.4 |
| 1 0 6 | 2.7432 | 32.62 | 2 | 267.2 | 8.1 | 61.4 | 11.2 |
| 1 −3 4 | 2.7394 | 32.66 | 2 | 463.1 | 24.2 | 94.3 | 26.4 |
| 2 1 −6 | 2.7237 | 32.86 | 2 | 209.1 | 4.9 | 66.5 | 13.0 |
| 1 2 4 | 2.7224 | 32.87 | 2 | 563.0 | 35.3 | 107.1 | 33.6 |
| 2 2 2 | 2.7221 | 32.88 | 2 | 403.6 | 18.1 | 56.8 | 9.5 |
| 1 2 −6 | 2.6969 | 33.19 | 2 | 334.3 | 12.2 | 63.8 | 11.7 |
| 3 −2 2 | 2.6960 | 33.20 | 2 | 282.1 | 8.7 | 57.0 | 9.4 |
| 2 1 4 | 2.6895 | 33.29 | 2 | 361.1 | 14.1 | 91.4 | 23.9 |
| 2 2 −5 | 2.6582 | 33.69 | 2 | 268.1 | 7.6 | 40.9 | 4.7 |
| 3 0 −5 | 2.6568 | 33.71 | 2 | 309.2 | 10.1 | 58.3 | 9.5 |
| 1 1 6 | 2.5111 | 35.73 | 2 | 350.8 | 11.4 | 57.2 | 8.2 |
| 3 −3 0 | 2.4997 | 35.90 | 2 | 393.6 | 14.2 | 65.8 | 10.8 |
| 2 3 −2 | 2.4754 | 36.26 | 2 | 473.7 | 20.2 | 83.1 | 16.9 |
| 2 2 −6 | 2.4514 | 36.63 | 2 | 135.4 | 1.6 | 62.3 | 9.3 |
| 3 0 −6 | 2.4422 | 36.77 | 2 | 533.8 | 24.8 | 114.5 | 31.3 |
| −3 3 2 | 2.4369 | 36.85 | 2 | 549.4 | 26.2 | 103.0 | 25.2 |
| 1 −4 0 | 2.4327 | 36.92 | 2 | 330.1 | 9.4 | 67.8 | 10.9 |
| 2 1 5 | 2.4146 | 37.21 | 2 | 251.0 | 5.4 | 57.5 | 7.7 |
| 4 0 −2 | 2.3976 | 37.48 | 2 | 308.2 | 7.9 | 49.0 | 5.5 |
| 3 0 4 | 2.3760 | 37.83 | 2 | 349.1 | 10.0 | 69.2 | 10.8 |
| 2 3 −4 | 2.3596 | 38.11 | 2 | 417.0 | 14.0 | 88.9 | 17.7 |
| 3 −2 4 | 2.3536 | 38.21 | 2 | 404.5 | 13.1 | 85.9 | 16.4 |
| 2 0 6 | 2.3531 | 38.22 | 2 | 236.5 | 4.5 | 86.8 | 16.8 |
| 1 0 −8 | 2.3291 | 38.63 | 2 | 339.1 | 9.0 | 68.5 | 10.2 |
| 1 1 −8 | 2.3180 | 38.82 | 2 | 280.4 | 6.1 | 58.1 | 7.3 |
| 1 3 −6 | 2.3151 | 38.87 | 2 | 441.1 | 15.0 | 74.6 | 12.0 |
| 2 2 4 | 2.3128 | 38.91 | 2 | 420.6 | 13.6 | 76.8 | 12.7 |
| 1 −3 6 | 2.3095 | 38.97 | 2 | 429.5 | 14.1 | 87.9 | 16.6 |
| 0 1 −8 | 2.3011 | 39.11 | 2 | 355.9 | 9.6 | 66.2 | 9.4 |
| 4 0 −4 | 2.2858 | 39.39 | 2 | 250.7 | 4.7 | 61.7 | 8.0 |
| 2 −4 2 | 2.2794 | 39.50 | 2 | 349.0 | 9.1 | 59.4 | 7.4 |
| 4 −1 2 | 2.2327 | 40.36 | 2 | 393.2 | 11.0 | 87.9 | 15.6 |
| 1 3 4 | 2.2299 | 40.42 | 2 | 238.7 | 4.0 | 61.2 | 7.5 |
| −3 2 6 | 2.2074 | 40.85 | 2 | 330.5 | 7.5 | 30.7 | 1.9 |
| 2 1 6 | 2.1782 | 41.42 | 2 | 230.1 | 3.5 | 69.2 | 9.2 |
| −4 3 2 | 2.0882 | 43.29 | 2 | 541.1 | 17.7 | 139.6 | 34.7 |
| 3 −1 6 | 2.0491 | 44.16 | 2 | 194.0 | 2.2 | 65.9 | 7.5 |
| 1 1 8 | 1.9983 | 45.35 | 2 | 258.8 | 3.7 | 74.1 | 9.0 |
| 3 2 4 | 1.9554 | 46.40 | 2 | 313.5 | 5.1 | 73.9 | 8.6 |
| 2 2 6 | 1.9504 | 46.53 | 2 | 398.1 | 8.2 | 109.0 | 18.7 |
| 2 0 8 | 1.9117 | 47.53 | 2 | 393.3 | 7.6 | 84.9 | 10.9 |
| 1 3 6 | 1.9040 | 47.73 | 2 | 350.9 | 6.0 | 74.3 | 8.3 |
| 5 −2 0 | 1.8859 | 48.22 | 2 | 261.5 | 3.3 | 70.2 | 7.3 |
| 5 0 0 | 1.8831 | 48.29 | 2 | 310.9 | 4.6 | 91.5 | 12.3 |
| 2 3 −8 | 1.8756 | 48.50 | 2 | 386.1 | 7.0 | 89.0 | 11.6 |
| −1 5 2 | 1.8643 | 48.81 | 2 | 376.4 | 6.5 | 77.6 | 8.7 |
| −2 5 2 | 1.8425 | 49.43 | 2 | 437.6 | 8.6 | 116.5 | 19.2 |
| 2 4 −6 | 1.8397 | 49.51 | 2 | 340.2 | 5.2 | 90.9 | 11.7 |
| 4 0 −8 | 1.8317 | 49.74 | 2 | 341.0 | 5.1 | 90.1 | 11.4 |
| 2 0 −10 | 1.8313 | 49.75 | 2 | 312.7 | 4.3 | 82.0 | 9.4 |
| 4 1 4 | 1.8226 | 50.00 | 2 | 281.8 | 3.5 | 83.4 | 9.7 |
| 0 5 2 | 1.8154 | 50.21 | 2 | 328.1 | 4.7 | 98.9 | 13.5 |
| 2 −3 8 | 1.8120 | 50.31 | 2 | 356.6 | 5.5 | 105.9 | 15.4 |
| 2 −5 4 | 1.8050 | 50.53 | 2 | 330.8 | 4.7 | 88.2 | 10.6 |
| 1 5 0 | 1.8019 | 50.62 | 2 | 295.0 | 3.7 | 95.1 | 12.3 |
| −1 1 10 | 1.7930 | 50.89 | 2 | 349.6 | 5.1 | 106.5 | 15.3 |
| 1 5 −4 | 1.7890 | 51.01 | 2 | 240.0 | 2.4 | 94.3 | 12.0 |
| −2 3 8 | 1.7885 | 51.02 | 2 | 444.8 | 8.3 | 112.4 | 17.0 |
| 5 1 0 | 1.7808 | 51.26 | 2 | 405.0 | 6.8 | 114.5 | 17.5 |
| 4 3 −2 | 1.7785 | 51.33 | 2 | 274.4 | 3.1 | 82.2 | 9.0 |
| 0 5 −6 | 1.7386 | 52.60 | 2 | 327.5 | 4.2 | 75.5 | 7.3 |
| 3 −4 6 | 1.7361 | 52.68 | 2 | 420.4 | 6.9 | 79.4 | 8.0 |
| 3 −1 8 | 1.7344 | 52.73 | 2 | 258.1 | 2.6 | 81.7 | 8.5 |
| 3 3 −8 | 1.7262 | 53.01 | 2 | 367.3 | 5.2 | 91.0 | 10.5 |
| 4 −4 4 | 1.7099 | 53.55 | 2 | 302.8 | 3.4 | 104.0 | 13.5 |
| 2 5 −2 | 1.6907 | 54.21 | 2 | 466.7 | 7.9 | 97.7 | 11.6 |
| 4 3 −6 | 1.6797 | 54.59 | 2 | 357.0 | 4.6 | 82.5 | 8.2 |
| −2 2 10 | 1.6704 | 54.92 | 2 | 587.3 | 12.2 | 134.6 | 21.6 |
| −4 4 6 | 1.6269 | 56.52 | 2 | 386.9 | 5.0 | 88.4 | 8.9 |
| 4 −5 2 | 1.6249 | 56.60 | 2 | 610.2 | 12.3 | 132.1 | 19.9 |
| 1 −6 4 | 1.5898 | 57.96 | 2 | 406.3 | 5.2 | 85.3 | 8.0 |
| 6 0 −4 | 1.5841 | 58.19 | 2 | 335.9 | 3.5 | 82.7 | 7.5 |
| 3 −4 8 | 1.5509 | 59.56 | 2 | 370.3 | 4.0 | 97.3 | 10.0 |
| 3 5 −2 | 1.5358 | 60.21 | 2 | 303.6 | 2.6 | 90.6 | 8.5 |
| 0 2 −12 | 1.5182 | 60.98 | 2 | 497.7 | 6.9 | 118.1 | 14.2 |
| −5 3 8 | 1.4845 | 62.52 | 2 | 462.4 | 5.6 | 102.9 | 10.4 |
| 5 −3 6 | 1.4744 | 62.99 | 2 | 393.4 | 4.0 | 89.7 | 7.8 |
| 3 5 2 | 1.4346 | 64.95 | 2 | 381.9 | 3.5 | 89.5 | 7.4 |

### Limits

As a test, six supercells were drawn from the harmonic phonons' own distribution of displacements, with zero-point motion. This is the rms force that the harmonic constants miss in them, as a share of the whole, at the first of 100, 300 and 600 K where it passes 40%. A large share need not shift an element's mean frequency much.

| T (K) | All atoms of S23 | Mg | Fe | Zn | Br | Ag | Ba |
| --- | --- | --- | --- | --- | --- | --- | --- |
| 300 | 35% | 33% | 32% | 40% | 33% | 51% | 37% |
| 600 | 54% | 43% | 42% | 44% | 52% | 78% | 62% |

Texture, absorption, anomalous scattering and diffuse scattering are left out. The neutron pattern is the nuclei's alone, with no magnetic lines. In S23 54% of the rms force at 600 K isn't harmonic, so its values at that temperature and above are rough. For Ag in S23 51% of the rms force isn't harmonic at 300 K, so that element's motion is rough from there. No separate long-range electric term is added to the phonons, so the splitting of longitudinal from transverse optical modes is missing at Γ and rough near it. Fluorescence from Fe would raise the background at this wavelength (copper Kα₁).

## Local structure and the atoms' vibrations of polymorph S23

The phonons here are calculated in the learned interatomic potential that was used for the structure search.

Total scattering and X-ray absorption fine structure see distances between atoms, blurred by vibration. Neighbours tend to move together, so the blur is less than their separate motions would give. For two atoms joined by the unit vector d, the mean square relative displacement is σ² = d·U₁·d + d·U₂·d − 2⟨(d·u₁)(d·u₂)⟩, where U is an atom's own mean square displacement and the last term is summed over all the phonons with their phases.

### Polymorph S23

The phonons are the learned potential's, from a supercell of 216 atoms and a mesh of 8×8×4 wave vectors. Distances are those of its static structure, with no thermal expansion.

#### Near contacts

Each row is a set of contacts that symmetry makes equal, in the first shell of its two elements. Two elements are listed if their shortest distance is within 1.25 times the larger of their nearest-neighbour distances. A shell ends at the widest gap in their distances that begins within 1.35 times the shortest. σ² is in Å². The last column is the share of the two atoms' separate motion at 300 K that their moving together removes.

| Pair | Length (Å) | In the primitive cell | σ² at 20 K | σ² at 100 K | σ² at 200 K | σ² at 300 K | σ² at 450 K | σ² at 600 K | Correlation |
| --- | --- | --- | --- | --- | --- | --- | --- | --- | --- |
| Mg–Br | 2.528 | 1 | 0.0033 | 0.0037 | 0.0049 | 0.0066 | 0.0093 | 0.0121 | 83% |
| Mg–Br | 2.538 | 1 | 0.0034 | 0.0038 | 0.0053 | 0.0071 | 0.0101 | 0.0131 | 79% |
| Mg–Br | 2.560 | 1 | 0.0038 | 0.0043 | 0.0059 | 0.0081 | 0.0115 | 0.0151 | 83% |
| Mg–Br | 2.584 | 1 | 0.0042 | 0.0048 | 0.0069 | 0.0095 | 0.0137 | 0.0180 | 87% |
| Mg–Br | 2.585 | 1 | 0.0039 | 0.0045 | 0.0064 | 0.0088 | 0.0126 | 0.0165 | 74% |
| Mg–Br | 2.604 | 1 | 0.0039 | 0.0047 | 0.0067 | 0.0092 | 0.0133 | 0.0174 | 76% |
| Mg–Br | 2.608 | 1 | 0.0040 | 0.0048 | 0.0071 | 0.0098 | 0.0141 | 0.0186 | 78% |
| Mg–Br | 2.671 | 1 | 0.0048 | 0.0059 | 0.0089 | 0.0125 | 0.0182 | 0.0240 | 73% |
| Mg–Br | 2.732 | 1 | 0.0050 | 0.0070 | 0.0112 | 0.0160 | 0.0234 | 0.0309 | 58% |
| Mg–Br | 2.756 | 1 | 0.0058 | 0.0083 | 0.0138 | 0.0198 | 0.0291 | 0.0385 | 55% |
| Fe–Br | 2.297 | 1 | 0.0017 | 0.0018 | 0.0023 | 0.0029 | 0.0041 | 0.0053 | 93% |
| Fe–Br | 2.342 | 1 | 0.0019 | 0.0020 | 0.0027 | 0.0035 | 0.0049 | 0.0064 | 91% |
| Fe–Br | 2.423 | 1 | 0.0022 | 0.0025 | 0.0036 | 0.0049 | 0.0071 | 0.0093 | 86% |
| Fe–Br | 2.466 | 1 | 0.0024 | 0.0027 | 0.0040 | 0.0054 | 0.0078 | 0.0103 | 84% |
| Fe–Br | 2.482 | 1 | 0.0025 | 0.0031 | 0.0046 | 0.0064 | 0.0093 | 0.0122 | 81% |
| Fe–Br | 2.492 | 1 | 0.0025 | 0.0031 | 0.0047 | 0.0065 | 0.0094 | 0.0124 | 82% |
| Fe–Br | 2.521 | 1 | 0.0027 | 0.0033 | 0.0050 | 0.0069 | 0.0101 | 0.0133 | 81% |
| Fe–Br | 2.548 | 1 | 0.0028 | 0.0036 | 0.0056 | 0.0079 | 0.0115 | 0.0152 | 76% |
| Fe–Br | 2.554 | 1 | 0.0028 | 0.0036 | 0.0057 | 0.0081 | 0.0118 | 0.0155 | 77% |
| Fe–Br | 2.561 | 1 | 0.0029 | 0.0037 | 0.0058 | 0.0082 | 0.0120 | 0.0159 | 79% |
| Zn–Br | 2.376 | 1 | 0.0021 | 0.0023 | 0.0032 | 0.0044 | 0.0063 | 0.0082 | 87% |
| Zn–Br | 2.390 | 1 | 0.0022 | 0.0024 | 0.0035 | 0.0048 | 0.0069 | 0.0090 | 92% |
| Zn–Br | 2.403 | 1 | 0.0022 | 0.0025 | 0.0036 | 0.0050 | 0.0072 | 0.0095 | 88% |
| Zn–Br | 2.416 | 1 | 0.0023 | 0.0026 | 0.0039 | 0.0054 | 0.0077 | 0.0102 | 87% |
| Zn–Br | 2.421 | 1 | 0.0024 | 0.0028 | 0.0041 | 0.0057 | 0.0082 | 0.0108 | 87% |
| Zn–Br | 2.466 | 1 | 0.0026 | 0.0031 | 0.0048 | 0.0068 | 0.0099 | 0.0130 | 85% |
| Zn–Br | 2.471 | 1 | 0.0027 | 0.0033 | 0.0052 | 0.0074 | 0.0107 | 0.0142 | 85% |
| Zn–Br | 2.480 | 1 | 0.0029 | 0.0040 | 0.0064 | 0.0092 | 0.0135 | 0.0179 | 83% |
| Ag–Br | 2.600 | 1 | 0.0024 | 0.0032 | 0.0051 | 0.0073 | 0.0108 | 0.0143 | 85% |
| Ag–Br | 2.612 | 1 | 0.0025 | 0.0034 | 0.0056 | 0.0081 | 0.0119 | 0.0158 | 88% |
| Ag–Br | 2.633 | 1 | 0.0026 | 0.0039 | 0.0065 | 0.0094 | 0.0139 | 0.0184 | 82% |
| Ag–Br | 2.644 | 1 | 0.0027 | 0.0038 | 0.0064 | 0.0092 | 0.0135 | 0.0179 | 84% |
| Ag–Br | 2.770 | 1 | 0.0038 | 0.0077 | 0.0142 | 0.0210 | 0.0312 | 0.0415 | 70% |
| Ag–Br | 2.794 | 1 | 0.0041 | 0.0082 | 0.0152 | 0.0224 | 0.0334 | 0.0444 | 71% |
| Ag–Br | 2.833 | 1 | 0.0048 | 0.0113 | 0.0214 | 0.0317 | 0.0473 | 0.0630 | 69% |
| Ag–Br | 2.892 | 1 | 0.0057 | 0.0144 | 0.0275 | 0.0409 | 0.0611 | 0.0813 | 62% |
| Ba–Br | 3.119 | 1 | 0.0025 | 0.0035 | 0.0058 | 0.0084 | 0.0124 | 0.0164 | 77% |
| Ba–Br | 3.125 | 1 | 0.0025 | 0.0035 | 0.0059 | 0.0086 | 0.0126 | 0.0167 | 77% |
| Ba–Br | 3.130 | 1 | 0.0026 | 0.0039 | 0.0066 | 0.0096 | 0.0142 | 0.0188 | 78% |
| Ba–Br | 3.131 | 1 | 0.0026 | 0.0037 | 0.0063 | 0.0091 | 0.0135 | 0.0179 | 77% |
| Ba–Br | 3.170 | 1 | 0.0026 | 0.0039 | 0.0066 | 0.0096 | 0.0141 | 0.0187 | 72% |
| Ba–Br | 3.174 | 1 | 0.0026 | 0.0040 | 0.0068 | 0.0099 | 0.0146 | 0.0194 | 79% |
| Ba–Br | 3.200 | 1 | 0.0028 | 0.0043 | 0.0074 | 0.0108 | 0.0160 | 0.0213 | 68% |
| Ba–Br | 3.205 | 1 | 0.0030 | 0.0050 | 0.0088 | 0.0128 | 0.0190 | 0.0253 | 71% |
| Ba–Br | 3.209 | 1 | 0.0028 | 0.0042 | 0.0074 | 0.0107 | 0.0159 | 0.0211 | 72% |
| Ba–Br | 3.215 | 1 | 0.0027 | 0.0042 | 0.0073 | 0.0106 | 0.0157 | 0.0208 | 70% |
| Ba–Br | 3.219 | 1 | 0.0031 | 0.0052 | 0.0093 | 0.0136 | 0.0202 | 0.0268 | 70% |
| Ba–Br | 3.220 | 1 | 0.0029 | 0.0046 | 0.0081 | 0.0119 | 0.0176 | 0.0234 | 69% |
| Ba–Br | 3.229 | 1 | 0.0031 | 0.0051 | 0.0091 | 0.0133 | 0.0197 | 0.0261 | 72% |
| Ba–Br | 3.239 | 1 | 0.0030 | 0.0049 | 0.0087 | 0.0128 | 0.0189 | 0.0251 | 63% |
| Ba–Br | 3.239 | 1 | 0.0029 | 0.0045 | 0.0080 | 0.0116 | 0.0172 | 0.0228 | 66% |
| Ba–Br | 3.245 | 1 | 0.0032 | 0.0054 | 0.0098 | 0.0143 | 0.0212 | 0.0282 | 65% |
| Ba–Br | 3.254 | 1 | 0.0030 | 0.0049 | 0.0086 | 0.0126 | 0.0187 | 0.0248 | 68% |
| Ba–Br | 3.264 | 1 | 0.0030 | 0.0047 | 0.0083 | 0.0121 | 0.0179 | 0.0237 | 62% |
| Ba–Br | 3.267 | 1 | 0.0031 | 0.0051 | 0.0090 | 0.0132 | 0.0196 | 0.0261 | 71% |
| Ba–Br | 3.268 | 1 | 0.0033 | 0.0057 | 0.0102 | 0.0150 | 0.0223 | 0.0296 | 62% |
| Ba–Br | 3.271 | 1 | 0.0033 | 0.0056 | 0.0100 | 0.0147 | 0.0219 | 0.0291 | 71% |
| Ba–Br | 3.278 | 1 | 0.0032 | 0.0055 | 0.0098 | 0.0144 | 0.0214 | 0.0284 | 63% |
| Ba–Br | 3.280 | 1 | 0.0033 | 0.0056 | 0.0100 | 0.0147 | 0.0218 | 0.0290 | 68% |
| Ba–Br | 3.283 | 1 | 0.0034 | 0.0061 | 0.0110 | 0.0162 | 0.0241 | 0.0320 | 61% |
| Ba–Br | 3.287 | 1 | 0.0035 | 0.0062 | 0.0113 | 0.0167 | 0.0248 | 0.0329 | 72% |
| Ba–Br | 3.289 | 1 | 0.0033 | 0.0057 | 0.0102 | 0.0149 | 0.0222 | 0.0294 | 66% |
| Ba–Br | 3.292 | 1 | 0.0032 | 0.0054 | 0.0097 | 0.0142 | 0.0211 | 0.0281 | 69% |
| Ba–Br | 3.296 | 1 | 0.0035 | 0.0062 | 0.0113 | 0.0166 | 0.0246 | 0.0328 | 58% |
| Ba–Br | 3.297 | 1 | 0.0033 | 0.0059 | 0.0107 | 0.0157 | 0.0234 | 0.0310 | 62% |
| Ba–Br | 3.298 | 1 | 0.0033 | 0.0059 | 0.0106 | 0.0156 | 0.0231 | 0.0307 | 60% |
| Ba–Br | 3.302 | 1 | 0.0033 | 0.0057 | 0.0102 | 0.0149 | 0.0222 | 0.0295 | 60% |
| Ba–Br | 3.305 | 1 | 0.0034 | 0.0058 | 0.0104 | 0.0153 | 0.0227 | 0.0301 | 56% |
| Ba–Br | 3.309 | 1 | 0.0034 | 0.0061 | 0.0110 | 0.0161 | 0.0240 | 0.0319 | 72% |
| Ba–Br | 3.314 | 1 | 0.0034 | 0.0060 | 0.0108 | 0.0158 | 0.0235 | 0.0312 | 53% |
| Ba–Br | 3.316 | 1 | 0.0036 | 0.0066 | 0.0121 | 0.0178 | 0.0264 | 0.0351 | 67% |
| Ba–Br | 3.318 | 1 | 0.0036 | 0.0064 | 0.0116 | 0.0171 | 0.0254 | 0.0337 | 60% |
| Ba–Br | 3.319 | 1 | 0.0035 | 0.0065 | 0.0119 | 0.0175 | 0.0260 | 0.0346 | 61% |
| Ba–Br | 3.322 | 1 | 0.0035 | 0.0061 | 0.0111 | 0.0163 | 0.0243 | 0.0323 | 61% |
| Ba–Br | 3.324 | 1 | 0.0034 | 0.0064 | 0.0116 | 0.0170 | 0.0253 | 0.0337 | 57% |
| Ba–Br | 3.326 | 1 | 0.0034 | 0.0059 | 0.0107 | 0.0157 | 0.0234 | 0.0311 | 65% |
| Ba–Br | 3.326 | 1 | 0.0035 | 0.0064 | 0.0117 | 0.0172 | 0.0256 | 0.0341 | 57% |
| Ba–Br | 3.327 | 1 | 0.0035 | 0.0062 | 0.0113 | 0.0167 | 0.0248 | 0.0330 | 61% |
| Ba–Br | 3.329 | 1 | 0.0033 | 0.0057 | 0.0103 | 0.0152 | 0.0226 | 0.0300 | 65% |
| Ba–Br | 3.330 | 1 | 0.0036 | 0.0067 | 0.0122 | 0.0180 | 0.0268 | 0.0357 | 63% |
| Ba–Br | 3.333 | 1 | 0.0034 | 0.0061 | 0.0110 | 0.0162 | 0.0240 | 0.0319 | 62% |
| Ba–Br | 3.337 | 1 | 0.0034 | 0.0063 | 0.0114 | 0.0167 | 0.0249 | 0.0330 | 56% |
| Ba–Br | 3.342 | 1 | 0.0036 | 0.0066 | 0.0120 | 0.0177 | 0.0263 | 0.0349 | 54% |
| Ba–Br | 3.342 | 1 | 0.0034 | 0.0062 | 0.0113 | 0.0167 | 0.0248 | 0.0329 | 62% |
| Ba–Br | 3.345 | 1 | 0.0034 | 0.0061 | 0.0111 | 0.0163 | 0.0243 | 0.0323 | 60% |
| Ba–Br | 3.357 | 1 | 0.0036 | 0.0070 | 0.0128 | 0.0189 | 0.0281 | 0.0374 | 61% |
| Ba–Br | 3.368 | 1 | 0.0040 | 0.0077 | 0.0143 | 0.0211 | 0.0315 | 0.0419 | 57% |
| Ba–Br | 3.372 | 1 | 0.0037 | 0.0076 | 0.0140 | 0.0207 | 0.0308 | 0.0410 | 46% |
| Ba–Br | 3.387 | 1 | 0.0038 | 0.0075 | 0.0139 | 0.0205 | 0.0305 | 0.0406 | 50% |
| Ba–Br | 3.387 | 1 | 0.0038 | 0.0073 | 0.0135 | 0.0199 | 0.0296 | 0.0394 | 51% |
| Ba–Br | 3.390 | 1 | 0.0040 | 0.0080 | 0.0148 | 0.0219 | 0.0327 | 0.0434 | 53% |
| Ba–Br | 3.395 | 1 | 0.0040 | 0.0079 | 0.0146 | 0.0216 | 0.0321 | 0.0427 | 64% |
| Ba–Br | 3.396 | 1 | 0.0039 | 0.0075 | 0.0138 | 0.0203 | 0.0302 | 0.0402 | 51% |
| Ba–Br | 3.397 | 1 | 0.0041 | 0.0084 | 0.0156 | 0.0231 | 0.0345 | 0.0458 | 48% |
| Ba–Br | 3.398 | 1 | 0.0041 | 0.0085 | 0.0158 | 0.0234 | 0.0349 | 0.0465 | 54% |
| Ba–Br | 3.398 | 1 | 0.0040 | 0.0084 | 0.0157 | 0.0233 | 0.0347 | 0.0461 | 40% |
| Ba–Br | 3.415 | 1 | 0.0041 | 0.0087 | 0.0162 | 0.0240 | 0.0358 | 0.0476 | 48% |
| Ba–Br | 3.418 | 1 | 0.0043 | 0.0091 | 0.0171 | 0.0253 | 0.0377 | 0.0502 | 43% |
| Ba–Br | 3.422 | 1 | 0.0042 | 0.0089 | 0.0166 | 0.0246 | 0.0367 | 0.0488 | 41% |
| Ba–Br | 3.430 | 1 | 0.0039 | 0.0077 | 0.0144 | 0.0212 | 0.0316 | 0.0420 | 47% |
| Ba–Br | 3.438 | 1 | 0.0045 | 0.0098 | 0.0184 | 0.0272 | 0.0406 | 0.0541 | 30% |
| Ba–Br | 3.458 | 1 | 0.0042 | 0.0092 | 0.0172 | 0.0255 | 0.0380 | 0.0505 | 50% |
| Ba–Br | 3.466 | 1 | 0.0046 | 0.0109 | 0.0207 | 0.0307 | 0.0459 | 0.0611 | 42% |
| Ba–Br | 3.469 | 1 | 0.0044 | 0.0099 | 0.0186 | 0.0275 | 0.0410 | 0.0546 | 51% |
| Ba–Br | 3.470 | 1 | 0.0050 | 0.0118 | 0.0223 | 0.0332 | 0.0496 | 0.0660 | 34% |
| Ba–Br | 3.489 | 1 | 0.0049 | 0.0117 | 0.0223 | 0.0331 | 0.0495 | 0.0659 | 47% |
| Ba–Br | 3.501 | 1 | 0.0051 | 0.0126 | 0.0240 | 0.0356 | 0.0532 | 0.0709 | 43% |
| Ba–Br | 3.512 | 1 | 0.0052 | 0.0129 | 0.0247 | 0.0367 | 0.0548 | 0.0730 | 26% |
| Ba–Br | 3.513 | 1 | 0.0045 | 0.0105 | 0.0199 | 0.0295 | 0.0440 | 0.0585 | 31% |
| Ba–Br | 3.518 | 1 | 0.0057 | 0.0155 | 0.0299 | 0.0445 | 0.0666 | 0.0887 | 38% |
| Ba–Br | 3.520 | 1 | 0.0045 | 0.0103 | 0.0195 | 0.0289 | 0.0431 | 0.0574 | 32% |
| Ba–Br | 3.532 | 1 | 0.0050 | 0.0118 | 0.0224 | 0.0332 | 0.0496 | 0.0660 | 43% |
| Ba–Br | 3.553 | 1 | 0.0054 | 0.0143 | 0.0275 | 0.0409 | 0.0611 | 0.0814 | 16% |
| Ba–Br | 3.560 | 1 | 0.0058 | 0.0158 | 0.0305 | 0.0454 | 0.0679 | 0.0904 | 26% |
| Ba–Br | 3.568 | 1 | 0.0046 | 0.0109 | 0.0207 | 0.0307 | 0.0459 | 0.0611 | 25% |
| Ba–Br | 3.570 | 1 | 0.0054 | 0.0140 | 0.0269 | 0.0400 | 0.0597 | 0.0795 | 20% |
| Ba–Br | 3.595 | 1 | 0.0048 | 0.0119 | 0.0227 | 0.0338 | 0.0504 | 0.0671 | 28% |
| Ba–Br | 3.647 | 1 | 0.0056 | 0.0154 | 0.0297 | 0.0442 | 0.0661 | 0.0880 | 19% |
| Ba–Br | 3.650 | 1 | 0.0065 | 0.0182 | 0.0352 | 0.0524 | 0.0784 | 0.1044 | 20% |
| Ba–Br | 3.713 | 1 | 0.0082 | 0.0265 | 0.0519 | 0.0775 | 0.1160 | 0.1546 | 10% |
| Ba–Br | 3.719 | 1 | 0.0075 | 0.0227 | 0.0443 | 0.0661 | 0.0989 | 0.1318 | 7% |
| Ba–Br | 3.745 | 1 | 0.0080 | 0.0257 | 0.0501 | 0.0749 | 0.1121 | 0.1493 | −4% |
| Ba–Br | 3.746 | 1 | 0.0066 | 0.0193 | 0.0375 | 0.0560 | 0.0837 | 0.1115 | 3% |
| Ba–Br | 3.874 | 1 | 0.0075 | 0.0232 | 0.0452 | 0.0675 | 0.1010 | 0.1345 | −9% |
| Ba–Br | 3.908 | 1 | 0.0080 | 0.0257 | 0.0501 | 0.0749 | 0.1121 | 0.1493 | −6% |
| Ba–Br | 4.019 | 1 | 0.0077 | 0.0251 | 0.0490 | 0.0732 | 0.1095 | 0.1459 | −8% |
| Ba–Br | 4.177 | 1 | 0.0086 | 0.0292 | 0.0572 | 0.0854 | 0.1279 | 0.1705 | −21% |
| Ba–Br | 4.207 | 1 | 0.0099 | 0.0352 | 0.0693 | 0.1036 | 0.1552 | 0.2068 | −19% |

Where a shell is narrow, a measurement sees its thermal σ² and the static variance of its lengths added together. By kind, and split at any gap of over 0.2 Å, these are:

| Pair | Contacts in the primitive cell | Mean length (Å) | Static variance (Å²) | Thermal σ² at 20 K (Å²) | At 300 K | Range of lengths (Å) | Range of σ² at 300 K |
| --- | --- | --- | --- | --- | --- | --- | --- |
| Mg–Br | 10 | 2.617 | 0.0055 | 0.0042 | 0.0107 | 2.528 to 2.756 | 0.0066 to 0.0198 |
| Fe–Br | 10 | 2.469 | 0.0073 | 0.0024 | 0.0061 | 2.297 to 2.561 | 0.0029 to 0.0082 |
| Zn–Br | 8 | 2.428 | 0.0014 | 0.0024 | 0.0061 | 2.376 to 2.480 | 0.0044 to 0.0092 |
| Ag–Br | 8 | 2.722 | 0.0112 | 0.0036 | 0.0188 | 2.600 to 2.892 | 0.0073 to 0.0409 |
| Ba–Br | 92 | 3.405 | 0.0432 | 0.0042 | 0.0259 | 3.119 to 4.207 | 0.0084 to 0.1036 |

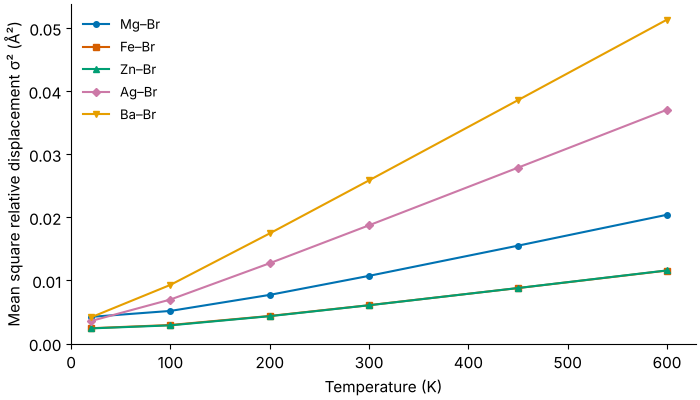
The mean σ² of each kind of near contact in S23. A stiff bond has a small value that rises slowly.

#### Pair distribution

Every pair within 13.5 Å adds a Gaussian of variance σ² at its distance. With ρᵢⱼ(r) the pairs of two elements per Å and per atom, each counted from both of its atoms, ρ the atoms per Å³ and w an element's weight, G(r) = Σ wᵢ·wⱼ·ρᵢⱼ(r)/(⟨w⟩²·r) − 4πr·ρ. Here ρ = 1/30.775. For X-rays w is taken as the atomic number, and for neutrons it is the natural element's scattering length in pymatgen's table. At 300 K, in 1/Å²:

| r (Å) | X-rays | neutrons |
| --- | --- | --- |
| 1.20 | −0.49 | −0.49 |
| 1.30 | −0.53 | −0.53 |
| 1.40 | −0.57 | −0.57 |
| 1.50 | −0.61 | −0.61 |
| 1.60 | −0.65 | −0.65 |
| 1.70 | −0.69 | −0.69 |
| 1.80 | −0.73 | −0.73 |
| 1.90 | −0.78 | −0.78 |
| 2.00 | −0.82 | −0.82 |
| 2.10 | −0.86 | −0.86 |
| 2.20 | −0.87 | −0.84 |
| 2.30 | −0.63 | −0.36 |
| 2.40 | −0.27 | 0.24 |
| 2.50 | −0.19 | 0.53 |
| 2.60 | −0.35 | 0.16 |
| 2.70 | −0.67 | −0.49 |
| 2.80 | −0.91 | −0.86 |
| 2.90 | −0.99 | −0.99 |
| 3.00 | −0.76 | −0.90 |
| 3.10 | 0.11 | −0.38 |
| 3.20 | 1.29 | 0.35 |
| 3.30 | 1.91 | 0.85 |
| 3.40 | 1.75 | 1.01 |
| 3.50 | 1.36 | 1.10 |
| 3.60 | 1.22 | 1.37 |
| 3.70 | 1.22 | 1.62 |
| 3.80 | 1.03 | 1.51 |
| 3.90 | 0.60 | 1.02 |
| 4.00 | 0.13 | 0.46 |
| 4.10 | −0.20 | 0.07 |
| 4.20 | −0.38 | −0.14 |
| 4.30 | −0.49 | −0.26 |
| 4.40 | −0.53 | −0.34 |
| 4.50 | −0.51 | −0.37 |
| 4.60 | −0.50 | −0.40 |
| 4.70 | −0.53 | −0.49 |
| 4.80 | −0.58 | −0.60 |
| 4.90 | −0.62 | −0.70 |
| 5.00 | −0.64 | −0.78 |
| 5.10 | −0.63 | −0.84 |
| 5.20 | −0.59 | −0.86 |
| 5.30 | −0.51 | −0.82 |
| 5.40 | −0.39 | −0.69 |
| 5.50 | −0.26 | −0.51 |
| 5.60 | −0.11 | −0.28 |
| 5.70 | 0.04 | −0.03 |
| 5.80 | 0.20 | 0.22 |
| 5.90 | 0.36 | 0.46 |
| 6.00 | 0.50 | 0.67 |
| 6.10 | 0.57 | 0.77 |
| 6.20 | 0.53 | 0.71 |
| 6.30 | 0.44 | 0.53 |
| 6.40 | 0.35 | 0.34 |
| 6.50 | 0.32 | 0.21 |
| 6.60 | 0.36 | 0.16 |
| 6.70 | 0.43 | 0.17 |
| 6.80 | 0.50 | 0.23 |
| 6.90 | 0.51 | 0.28 |
| 7.00 | 0.42 | 0.28 |
| 7.10 | 0.27 | 0.24 |
| 7.20 | 0.11 | 0.19 |
| 7.30 | −0.01 | 0.15 |
| 7.40 | −0.09 | 0.15 |
| 7.50 | −0.17 | 0.15 |
| 7.60 | −0.26 | 0.11 |
| 7.70 | −0.37 | 0.01 |
| 7.80 | −0.50 | −0.15 |
| 7.90 | −0.61 | −0.34 |
| 8.00 | −0.67 | −0.49 |

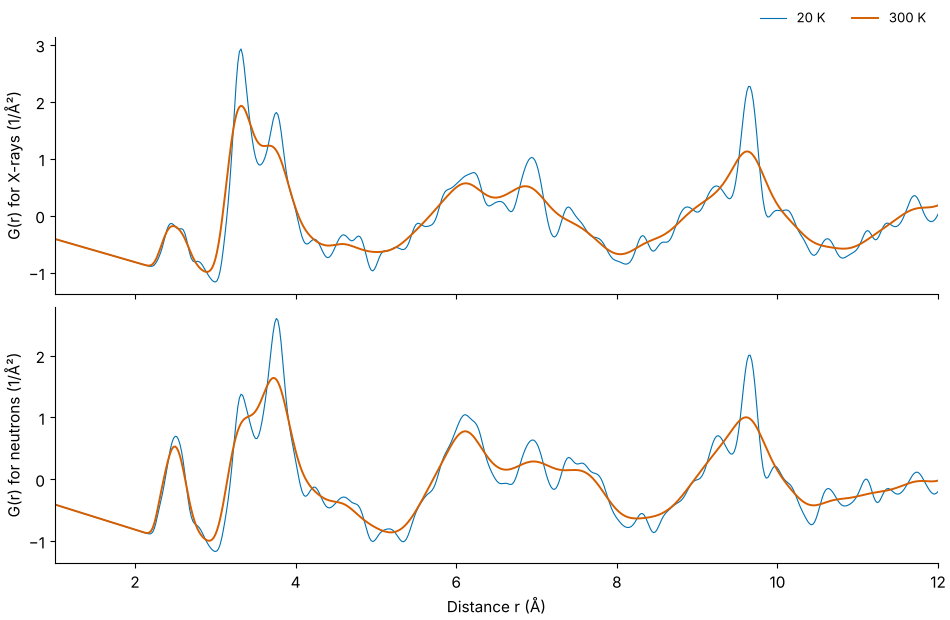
The reduced pair distribution function of S23 at 20 and 300 K, weighted for X-rays and for neutrons. The peaks' widths come from harmonic vibration alone, with no instrument's blur.

#### Kinetic energies and isotopes

An atom's kinetic energy K is half of its share of every mode's energy, and its mean force constant is its mass times its mean square angular frequency. K exceeds the classical 3kT/2 by an amount that, when hot, goes as the force constant over the mass, so among one element's sites the stiffest draws the heavy isotopes most. Modes too soft to count elsewhere are given their classical energy here. For a nominal isotope one unit heavier than the element's mean mass m, whether or not it has one, ln β = (K/kT − 3/2)/(m + 1), to first order in the mass. For the first site below at 300 K that is (42.526/25.852 − 1.5)/(24.30 + 1) = 5.73×10⁻³. Between two phases at equilibrium the difference of their 1000 ln β is the vibrational part of the fractionation, per thousand. In the heaviest elements the nucleus's size matters more.

| Element | Atoms | Nearest neighbour (Å) | K at 20 K (meV) | K at 300 K | K at 600 K | Force constant (N/m) | 1000 ln β at 300 K | At 600 K |
| --- | --- | --- | --- | --- | --- | --- | --- | --- |
| Mg | 1 | 2.584 | 20.210 | 42.526 | 79.463 | 74 | 5.73 | 1.46 |
| Mg | 1 | 2.528 | 21.160 | 42.981 | 79.702 | 83 | 6.42 | 1.64 |
| Fe | 1 | 2.297 | 18.411 | 42.152 | 79.275 | 153 | 2.30 | 0.58 |
| Fe | 1 | 2.342 | 18.266 | 42.080 | 79.236 | 150 | 2.25 | 0.57 |
| Zn | 1 | 2.376 | 13.490 | 40.717 | 78.538 | 102 | 1.13 | 0.29 |
| Zn | 1 | 2.390 | 13.888 | 40.811 | 78.586 | 107 | 1.18 | 0.30 |
| Br | 1 | 2.466 | 9.793 | 39.814 | 78.078 | 66 | 0.50 | 0.12 |
| Br | 1 | 2.633 | 9.158 | 39.574 | 77.956 | 51 | 0.38 | 0.10 |
| Br | 1 | 2.528 | 9.452 | 39.698 | 78.020 | 59 | 0.44 | 0.11 |
| Br | 1 | 2.416 | 9.718 | 39.782 | 78.062 | 64 | 0.48 | 0.12 |
| Br | 1 | 3.170 | 9.659 | 39.652 | 77.995 | 56 | 0.42 | 0.10 |
| Br | 1 | 2.585 | 9.141 | 39.621 | 77.980 | 54 | 0.40 | 0.10 |
| Br | 1 | 2.584 | 10.040 | 39.851 | 78.097 | 69 | 0.51 | 0.13 |
| Br | 1 | 3.297 | 8.018 | 39.375 | 77.855 | 38 | 0.29 | 0.07 |
| Br | 1 | 2.297 | 9.548 | 39.989 | 78.173 | 79 | 0.58 | 0.15 |
| Br | 1 | 3.219 | 7.760 | 39.347 | 77.841 | 36 | 0.27 | 0.07 |
| Br | 1 | 2.554 | 9.904 | 39.773 | 78.057 | 64 | 0.48 | 0.12 |
| Br | 1 | 2.548 | 9.914 | 39.737 | 78.039 | 61 | 0.46 | 0.12 |
| Br | 1 | 2.604 | 9.662 | 39.694 | 78.017 | 58 | 0.44 | 0.11 |
| Br | 1 | 2.376 | 9.737 | 39.802 | 78.073 | 66 | 0.49 | 0.12 |
| Br | 1 | 2.480 | 10.288 | 39.827 | 78.084 | 67 | 0.50 | 0.13 |
| Br | 1 | 2.608 | 8.557 | 39.499 | 77.918 | 46 | 0.34 | 0.09 |
| Br | 1 | 3.119 | 9.661 | 39.711 | 78.025 | 60 | 0.45 | 0.11 |
| Br | 1 | 2.482 | 8.999 | 39.656 | 77.998 | 56 | 0.42 | 0.11 |
| Br | 1 | 2.521 | 10.597 | 39.891 | 78.116 | 71 | 0.53 | 0.13 |
| Br | 1 | 2.612 | 8.634 | 39.563 | 77.951 | 50 | 0.38 | 0.09 |
| Br | 1 | 2.466 | 9.542 | 39.695 | 78.017 | 59 | 0.44 | 0.11 |
| Br | 1 | 2.560 | 9.442 | 39.684 | 78.012 | 58 | 0.43 | 0.11 |
| Br | 1 | 3.130 | 8.624 | 39.518 | 77.928 | 47 | 0.35 | 0.09 |
| Br | 1 | 2.421 | 8.747 | 39.628 | 77.985 | 54 | 0.41 | 0.10 |
| Br | 1 | 2.403 | 9.998 | 39.866 | 78.105 | 70 | 0.52 | 0.13 |
| Br | 1 | 3.278 | 8.317 | 39.420 | 77.878 | 41 | 0.31 | 0.08 |
| Br | 1 | 2.342 | 9.867 | 39.940 | 78.145 | 75 | 0.56 | 0.14 |
| Br | 1 | 3.268 | 8.155 | 39.389 | 77.863 | 39 | 0.29 | 0.07 |
| Br | 1 | 2.471 | 10.380 | 39.912 | 78.128 | 73 | 0.54 | 0.14 |
| Br | 1 | 2.492 | 9.695 | 39.748 | 78.044 | 62 | 0.46 | 0.12 |
| Br | 1 | 2.390 | 9.933 | 39.861 | 78.103 | 69 | 0.52 | 0.13 |
| Br | 1 | 2.538 | 9.239 | 39.654 | 77.998 | 56 | 0.42 | 0.11 |
| Br | 1 | 2.671 | 10.627 | 39.858 | 78.099 | 69 | 0.52 | 0.13 |
| Br | 1 | 2.794 | 9.191 | 39.560 | 77.949 | 50 | 0.37 | 0.09 |
| Br | 1 | 2.756 | 9.457 | 39.617 | 77.977 | 53 | 0.40 | 0.10 |
| Br | 1 | 2.423 | 8.908 | 39.689 | 78.016 | 58 | 0.44 | 0.11 |
| Ag | 1 | 2.600 | 6.537 | 39.318 | 77.828 | 47 | 0.19 | 0.05 |
| Ag | 1 | 2.612 | 6.801 | 39.310 | 77.823 | 46 | 0.19 | 0.05 |
| Ba | 1 | 3.125 | 7.069 | 39.285 | 77.810 | 55 | 0.14 | 0.04 |
| Ba | 1 | 3.170 | 7.861 | 39.397 | 77.867 | 68 | 0.17 | 0.04 |
| Ba | 1 | 3.131 | 7.397 | 39.328 | 77.832 | 60 | 0.15 | 0.04 |
| Ba | 1 | 3.119 | 7.467 | 39.338 | 77.837 | 61 | 0.16 | 0.04 |
| Ba | 1 | 3.314 | 7.442 | 39.306 | 77.821 | 58 | 0.15 | 0.04 |
| Ba | 1 | 3.205 | 6.850 | 39.236 | 77.786 | 50 | 0.13 | 0.03 |
| Ba | 1 | 3.130 | 7.255 | 39.300 | 77.818 | 57 | 0.15 | 0.04 |
| Ba | 1 | 3.209 | 7.303 | 39.298 | 77.817 | 57 | 0.15 | 0.04 |
| Ba | 1 | 3.200 | 7.906 | 39.397 | 77.867 | 68 | 0.17 | 0.04 |
| Ba | 1 | 3.245 | 7.158 | 39.270 | 77.803 | 54 | 0.14 | 0.03 |

### Limits

As a test, six supercells were drawn from the harmonic phonons' own distribution of displacements, with zero-point motion. This is the rms force that the harmonic constants miss in them, as a share of the whole, at the first of 100, 300 and 600 K where it passes 40%. A large share need not shift an element's mean frequency much.

| T (K) | All atoms of S23 | Mg | Fe | Zn | Br | Ag | Ba |
| --- | --- | --- | --- | --- | --- | --- | --- |
| 300 | 35% | 33% | 32% | 40% | 33% | 51% | 37% |
| 600 | 54% | 43% | 42% | 44% | 52% | 78% | 62% |

The motion is harmonic, so the peaks are symmetric. These values have no error bar of their own. The potential has no spins, so magnetic order, its heat capacity and its coupling to the lattice are left out. In S23 54% of the rms force at 600 K isn't harmonic, so its values at that temperature and above are rough. For Ag in S23 51% of the rms force isn't harmonic at 300 K, so that element's motion is rough from there. No separate long-range electric term is added to the phonons, so the splitting of longitudinal from transverse optical modes is missing at Γ and rough near it. The Ba–Br shell has no clear end, as the next distance after 4.207 Å is 4.365 Å.

## Carrier masses of Ba5MgZnFeAgBr18 (S23)

The bands are VASP's, in r²SCAN, with a Hubbard U where the polymorph has one.

The values are those of state S23, which stands for the polymorph.

### The bands

The cell, in Å, is the one relaxed in r²SCAN+rVV10, with 54 atoms. Tensors below are in its Cartesian frame, directions in square brackets are the nearest short multiples of its vectors, within 8°, and k-points are fractions of its reciprocal vectors.

```
    9.6668    -0.0070     0.0005
   -1.6555     9.5935    -0.0039
   -3.1461    -2.9640    18.1663
```

The density was found in r²SCAN+U without spin–orbit coupling, in VASP, with plane waves to 500 eV on a 3×3×2 mesh. rVV10, which serves the forces, is left out. U − J is 2.4 eV on Fe d, as fixed by matching HSE06's moment in this compound. The moments were started opposed, as in the lowest of the calculated orders that fit this cell, and the cell ended with 0.0 μB. That state is kept at every temperature.

VASP printed these iterations, with the energy, its change and the residuals:

```
       N       E                     dE             d eps       ncg     rms          rms(c)
DAV:   1     0.656318579897E+04    0.65632E+04   -0.16393E+05 12030   0.156E+03
DAV:   2     0.794085660253E+03   -0.57691E+04   -0.55806E+04 17970   0.720E+02
DAV:   3    -0.797121293168E+03   -0.15912E+04   -0.15232E+04 22695   0.389E+02
DAV:   4    -0.104365731808E+04   -0.24654E+03   -0.23166E+03 22800   0.181E+02
DAV:   5    -0.107227400562E+04   -0.28617E+02   -0.27079E+02 22545   0.561E+01
DAV:   6    -0.107706586360E+04   -0.47919E+01   -0.46209E+01 22350   0.177E+01    0.316E+01
DAV:   7    -0.951094064723E+03    0.12597E+03   -0.11338E+02 20700   0.856E+01    0.169E+01
DAV:   8    -0.947810791939E+03    0.32833E+01   -0.19986E+01 22785   0.565E+01    0.123E+01
DAV:   9    -0.947185436248E+03    0.62536E+00   -0.61600E+00 21465   0.836E+00    0.103E+01
DAV:  10    -0.947041931253E+03    0.14350E+00   -0.70082E+00 20625   0.309E+01    0.658E+00
DAV:  11    -0.946868912003E+03    0.17302E+00   -0.21634E+00 21630   0.204E+01    0.231E+00
DAV:  12    -0.946948073059E+03   -0.79161E-01   -0.82694E-01 20955   0.877E+00    0.286E+00
DAV:  13    -0.946917088219E+03    0.30985E-01   -0.11080E-01 21525   0.400E+00    0.153E+00
DAV:  14    -0.946918107057E+03   -0.10188E-02   -0.74152E-02 20970   0.112E+00    0.633E-01
DAV:  15    -0.946919504732E+03   -0.13977E-02   -0.32516E-02 21255   0.242E+00    0.304E-01
DAV:  16    -0.946920385144E+03   -0.88041E-03   -0.58189E-03 21480   0.488E-01    0.168E-01
DAV:  17    -0.946920383111E+03    0.20327E-05   -0.77604E-04 15090   0.238E-01    0.921E-02
DAV:  18    -0.946920431980E+03   -0.48869E-04   -0.56543E-04 11925   0.111E-01    0.478E-02
DAV:  19    -0.946920446061E+03   -0.14080E-04   -0.12764E-04  9870   0.103E-01    0.187E-02
DAV:  20    -0.946920445469E+03    0.59166E-06   -0.10570E-04  9285   0.973E-02
   1 F= -.94692045E+03 E0= -.94692045E+03  d E =-.231036E-23  mag=    -0.0000
```

Transport needs the bands' slopes within a few kT of each edge, which a uniform mesh smooths over where a valley is narrow. So the levels were found on a 4×4×2 mesh. No band bends sharply enough near an edge to need a finer spacing there. The mesh has 20 distinct k-points. 55 valence and 10 conduction levels come within 1.2 eV of the edges, and BoltzTraP2 fitted each by a Fourier series that reaches 70 Å in real space. The density, the levels and the fit took 11142 s on 60 CPUs (AMD EPYC).

These are the levels in eV that VASP returned at those k-points, beginning with the nearest to either edge. V1 is the highest valence level and C1 the lowest conduction level.

| k | V3 | V2 | V1 | C1 | C2 | C3 |
| --- | --- | --- | --- | --- | --- | --- |
| (0.5, 0.5, 0) | 1.1570 | 1.3381 | 1.3462 | 2.4299 | 2.4865 | 2.5814 |
| (0.5, 0.5, 0.5) | 1.1553 | 1.3264 | 1.3349 | 2.4301 | 2.4866 | 2.5813 |
| (0.5, 0.25, 0) | 1.1374 | 1.3398 | 1.3438 | 2.4347 | 2.4970 | 2.5769 |
| (0.5, 0, 0) | 1.1097 | 1.3425 | 1.3434 | 2.4389 | 2.5065 | 2.5728 |
| (0.5, 0, 0.5) | 1.1126 | 1.3419 | 1.3423 | 2.4390 | 2.5064 | 2.5726 |
| (0.25, 0, 0.5) | 1.1149 | 1.3369 | 1.3416 | 2.4440 | 2.5024 | 2.5729 |
| (0.5, 0.25, 0.5) | 1.1356 | 1.3328 | 1.3374 | 2.4348 | 2.4970 | 2.5768 |
| (0, 0.5, 0) | 1.1337 | 1.3290 | 1.3412 | 2.4479 | 2.4774 | 2.5749 |
| (0.25, 0.25, 0) | 1.1262 | 1.3376 | 1.3412 | 2.4442 | 2.4917 | 2.5747 |
| (0.25, 0.5, 0) | 1.1465 | 1.3384 | 1.3407 | 2.4388 | 2.4819 | 2.5785 |
| (0.25, 0, 0) | 1.1121 | 1.3352 | 1.3399 | 2.4439 | 2.5026 | 2.5730 |
| (0, 0.25, 0) | 1.1243 | 1.3290 | 1.3394 | 2.4493 | 2.4883 | 2.5733 |
| (0, 0, 0.5) | 1.1121 | 1.3305 | 1.3392 | 2.4503 | 2.4978 | 2.5730 |
| (0.25, −0.25, 0) | 1.1365 | 1.3361 | 1.3390 | 2.4390 | 2.4936 | 2.5763 |
| (0, 0, 0) | 1.1137 | 1.3287 | 1.3371 | 2.4504 | 2.4986 | 2.5731 |
| (0.25, 0.5, 0.5) | 1.1450 | 1.3308 | 1.3311 | 2.4390 | 2.4819 | 2.5786 |
| (0.25, −0.25, 0.5) | 1.1352 | 1.3342 | 1.3355 | 2.4394 | 2.4936 | 2.5763 |
| (0, 0.25, 0.5) | 1.1234 | 1.3273 | 1.3362 | 2.4494 | 2.4879 | 2.5735 |
| (0.25, 0.25, 0.5) | 1.1252 | 1.3318 | 1.3348 | 2.4442 | 2.4915 | 2.5746 |
| (0, 0.5, 0.5) | 1.1332 | 1.3249 | 1.3337 | 2.4481 | 2.4773 | 2.5750 |

BoltzTraP2 returned 1.3462 eV for the valence band's top and 2.4299 eV for the conduction band's bottom. Their difference is a gap of 1.084 eV, against 0.701 eV in the run that relaxed the cell, which had rVV10 and other settings, and no Hubbard term. The gap is left as it is, with no hybrid's correction.

A series can swing between its points, so 32 further k-points beside the edges were calculated and kept out of the fit:

| k | V1 calculated | V1 fitted | C1 calculated | C1 fitted |
| --- | --- | --- | --- | --- |
| (−0.018, 0.489, 0.014) | 1.3413 | 1.3412 | 2.4479 | 2.4478 |
| (−0.013, −0.472, −0.079) | 1.3409 | 1.3408 | 2.4480 | 2.4479 |
| (0.048, 0.429, −0.048) | 1.3408 | 1.3407 | 2.4481 | 2.4480 |
| (0.088, −0.443, −0.205) | 1.3402 | 1.3385 | 2.4463 | 2.4463 |
| (0.232, 0.489, 0.014) | 1.3407 | 1.3409 | 2.4400 | 2.4400 |
| (0.237, −0.472, −0.079) | 1.3412 | 1.3401 | 2.4391 | 2.4392 |
| (0.298, 0.429, −0.048) | 1.3413 | 1.3401 | 2.4376 | 2.4376 |
| (0.338, −0.443, −0.205) | 1.3422 | 1.3389 | 2.4336 | 2.4337 |
| (0.482, −0.011, 0.014) | 1.3433 | 1.3434 | 2.4389 | 2.4389 |
| (0.487, 0.028, −0.079) | 1.3431 | 1.3432 | 2.4389 | 2.4389 |
| (−0.452, −0.071, −0.048) | 1.3433 | 1.3431 | 2.4390 | 2.4390 |
| (−0.412, 0.057, −0.205) | 1.3412 | 1.3421 | 2.4391 | 2.4389 |
| (0.482, −0.011, −0.486) | 1.3422 | 1.3423 | 2.4390 | 2.4390 |
| (0.487, 0.028, 0.421) | 1.3423 | 1.3423 | 2.4390 | 2.4390 |
| (−0.452, −0.071, 0.452) | 1.3411 | 1.3411 | 2.4391 | 2.4391 |
| (−0.412, 0.057, 0.295) | 1.3423 | 1.3417 | 2.4389 | 2.4389 |
| (0.482, 0.239, 0.014) | 1.3439 | 1.3438 | 2.4353 | 2.4353 |
| (0.487, 0.278, −0.079) | 1.3430 | 1.3434 | 2.4342 | 2.4342 |
| (−0.452, 0.179, −0.048) | 1.3417 | 1.3426 | 2.4362 | 2.4361 |
| (−0.412, 0.307, −0.205) | 1.3377 | 1.3405 | 2.4330 | 2.4330 |
| (0.482, 0.239, −0.486) | 1.3374 | 1.3375 | 2.4355 | 2.4354 |
| (0.487, 0.278, 0.421) | 1.3381 | 1.3375 | 2.4342 | 2.4342 |
| (−0.452, 0.179, 0.452) | 1.3398 | 1.3391 | 2.4363 | 2.4362 |
| (−0.412, 0.307, 0.295) | 1.3415 | 1.3390 | 2.4330 | 2.4330 |
| (0.482, 0.489, 0.014) | 1.3461 | 1.3461 | 2.4300 | 2.4300 |
| (0.487, −0.472, −0.079) | 1.3457 | 1.3454 | 2.4300 | 2.4300 |
| (−0.452, 0.429, −0.048) | 1.3448 | 1.3450 | 2.4304 | 2.4305 |
| (−0.412, −0.443, −0.205) | 1.3406 | 1.3415 | 2.4321 | 2.4321 |
| (0.482, 0.489, −0.486) | 1.3349 | 1.3349 | 2.4302 | 2.4302 |
| (0.487, −0.472, 0.421) | 1.3353 | 1.3356 | 2.4302 | 2.4302 |
| (−0.452, 0.429, 0.452) | 1.3357 | 1.3356 | 2.4307 | 2.4307 |
| (−0.412, −0.443, 0.295) | 1.3392 | 1.3378 | 2.4321 | 2.4322 |

Over all the bands, weighted by how near each level is to its edge, the root mean square miss is 0.8 meV. The series doesn't overshoot the calculated edges.

### Valleys and band edges

A valley is a minimum of a band's distance from the gap. Minima with a barrier of under 15 meV between them count as one valley, which is placed at a point of symmetry if it holds one, and its depth is that of its lowest point. These lie within 0.3 eV of their edge. Copies are those that symmetry makes, less any that are joined in that way, and more copies or bands hold more carriers at the same energy. Each band here holds one electron to a cell, since the two spins are counted apart.

| Carriers | k | Depth (eV) | Copies | Bands |
| --- | --- | --- | --- | --- |
| holes | (0.5, 0.5, 0) | 0.000 | 1 | 1 |
| holes | (0.5, 0, 0) | 0.003 | 1 | 1 |
| holes | (0.5, 0.5, 0) | 0.189 | 1 | 1 |
| holes | (0.5, 0.5, 0.5) | 0.191 | 1 | 1 |
| holes | (0.5, 0, 0.5) | 0.270 | 1 | 2 |
| electrons | (0.5, 0.5, 0) | 0.000 | 1 | 1 |
| electrons | (0, 0.5, 0.5) | 0.047 | 1 | 1 |
| electrons | (0.5, 0, 0.5) | 0.143 | 1 | 1 |
| electrons | (0, 0, 0) | 0.192 | 1 | 1 |

The highest valence band is 0.02 eV wide among the calculated points, and the lowest conduction band 0.02 eV.

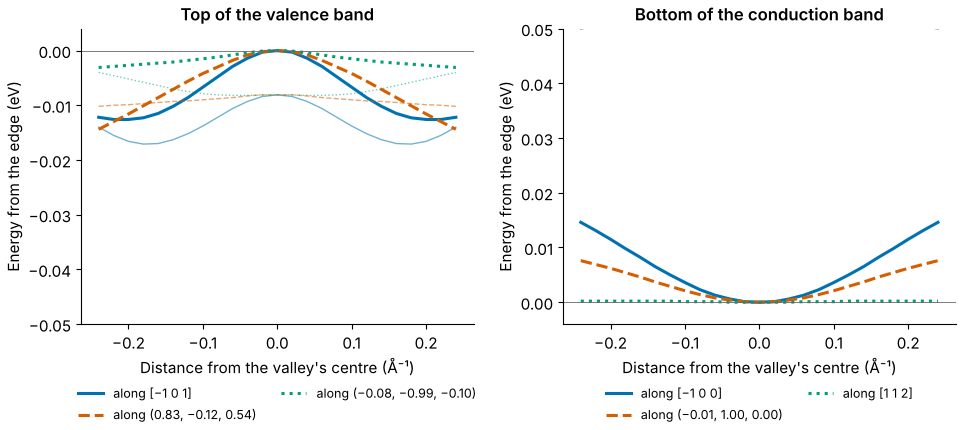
The interpolated bands of Ba5MgZnFeAgBr18 (S23) near each edge, in r²SCAN+U, along the three principal axes of that side's conductivity. Thick lines are the band at the edge, and thin ones any of the next three that come into view. The two panels have their own scales.

The band at the holes' edge, in eV from that edge, through k = (0.5, 0.5, 0):

| Distance (Å⁻¹) | Along [−1 0 1] | Along (0.83, −0.12, 0.54) | Along (−0.08, −0.99, −0.10) |
| --- | --- | --- | --- |
| −0.24 | −0.0122 | −0.0144 | −0.0031 |
| −0.22 | −0.0126 | −0.0130 | −0.0029 |
| −0.20 | −0.0126 | −0.0116 | −0.0027 |
| −0.18 | −0.0123 | −0.0101 | −0.0025 |
| −0.16 | −0.0115 | −0.0086 | −0.0023 |
| −0.14 | −0.0102 | −0.0071 | −0.0021 |
| −0.12 | −0.0086 | −0.0056 | −0.0018 |
| −0.10 | −0.0067 | −0.0042 | −0.0015 |
| −0.08 | −0.0048 | −0.0030 | −0.0012 |
| −0.06 | −0.0029 | −0.0018 | −0.0008 |
| −0.04 | −0.0014 | −0.0008 | −0.0004 |
| −0.02 | −0.0003 | −0.0002 | −0.0001 |
| 0.00 | 0.0000 | 0.0000 | 0.0000 |
| 0.02 | −0.0003 | −0.0002 | −0.0001 |
| 0.04 | −0.0014 | −0.0008 | −0.0004 |
| 0.06 | −0.0029 | −0.0018 | −0.0008 |
| 0.08 | −0.0048 | −0.0030 | −0.0012 |
| 0.10 | −0.0067 | −0.0042 | −0.0015 |
| 0.12 | −0.0086 | −0.0056 | −0.0018 |
| 0.14 | −0.0102 | −0.0071 | −0.0021 |
| 0.16 | −0.0115 | −0.0086 | −0.0023 |
| 0.18 | −0.0123 | −0.0101 | −0.0025 |
| 0.20 | −0.0126 | −0.0116 | −0.0027 |
| 0.22 | −0.0126 | −0.0130 | −0.0029 |
| 0.24 | −0.0122 | −0.0144 | −0.0031 |

Its rise is its mean move away from the gap at ±0.04 Å⁻¹, and a parabola has m/mₑ = 3.81 eV Å² × k² over that rise. These masses are the fitted series' at this one point, and the next section's average over all the warm carriers. A rise that is smaller than the fit's miss of 0.8 meV gives only a rough one.

| Along | Rise (meV) | Mass (mₑ) |
| --- | --- | --- |
| [−1 0 1] | 1.40 | 4.4 |
| (0.83, −0.12, 0.54) | 0.80 | 7.6 |
| (−0.08, −0.99, −0.10) | 0.40 | 15 |

The band at the electrons' edge, in eV from that edge, through k = (0.5, 0.5, 0):

| Distance (Å⁻¹) | Along [−1 0 0] | Along (−0.01, 1.00, 0.00) | Along [1 1 2] |
| --- | --- | --- | --- |
| −0.24 | 0.0146 | 0.0076 | 0.0002 |
| −0.22 | 0.0131 | 0.0069 | 0.0002 |
| −0.20 | 0.0115 | 0.0062 | 0.0002 |
| −0.18 | 0.0098 | 0.0054 | 0.0002 |
| −0.16 | 0.0082 | 0.0046 | 0.0002 |
| −0.14 | 0.0065 | 0.0037 | 0.0002 |
| −0.12 | 0.0050 | 0.0029 | 0.0002 |
| −0.10 | 0.0036 | 0.0021 | 0.0001 |
| −0.08 | 0.0023 | 0.0014 | 0.0001 |
| −0.06 | 0.0013 | 0.0008 | 0.0001 |
| −0.04 | 0.0006 | 0.0004 | 0.0000 |
| −0.02 | 0.0001 | 0.0001 | 0.0000 |
| 0.00 | 0.0000 | 0.0000 | 0.0000 |
| 0.02 | 0.0001 | 0.0001 | 0.0000 |
| 0.04 | 0.0006 | 0.0004 | 0.0000 |
| 0.06 | 0.0013 | 0.0008 | 0.0001 |
| 0.08 | 0.0023 | 0.0014 | 0.0001 |
| 0.10 | 0.0036 | 0.0021 | 0.0001 |
| 0.12 | 0.0050 | 0.0029 | 0.0002 |
| 0.14 | 0.0065 | 0.0037 | 0.0002 |
| 0.16 | 0.0082 | 0.0046 | 0.0002 |
| 0.18 | 0.0098 | 0.0054 | 0.0002 |
| 0.20 | 0.0115 | 0.0062 | 0.0002 |
| 0.22 | 0.0131 | 0.0069 | 0.0002 |
| 0.24 | 0.0146 | 0.0076 | 0.0002 |

Its rises and masses are found in the same way. A rise that is smaller than the fit's miss gives only a rough mass.

| Along | Rise (meV) | Mass (mₑ) |
| --- | --- | --- |
| [−1 0 0] | 0.60 | 10 |
| (−0.01, 1.00, 0.00) | 0.40 | 15 |
| [1 1 2] | 0.00 | flat |

### Effective masses

The mass that counts for conduction averages over every valley and band that the carriers occupy. With one time τ between collisions, σ = ne²τ/m, so the calculated σ/τ and n give the tensor 1/m without any knowledge of τ.

For holes at 300 K, BoltzTraP2 returned these densities and conductivities, with σ/τ in 10¹⁶ S/(m s):

| Fermi level into the band (eV) | Holes per cm³ | xx | xy | xz | yy | yz | zz |
| --- | --- | --- | --- | --- | --- | --- | --- |
| −0.290 | 1.10×10¹⁶ | 0.0002 | 0.0000 | 0.0000 | 0.0001 | 0.0000 | 0.0002 |
| −0.270 | 2.39×10¹⁶ | 0.0004 | 0.0000 | −0.0001 | 0.0001 | 0.0000 | 0.0004 |
| −0.250 | 5.18×10¹⁶ | 0.0008 | 0.0000 | −0.0001 | 0.0003 | 0.0000 | 0.0009 |
| −0.230 | 1.12×10¹⁷ | 0.0017 | −0.0001 | −0.0003 | 0.0006 | −0.0001 | 0.0019 |
| −0.210 | 2.43×10¹⁷ | 0.0037 | −0.0001 | −0.0007 | 0.0014 | −0.0002 | 0.0042 |
| −0.190 | 5.27×10¹⁷ | 0.0080 | −0.0003 | −0.0014 | 0.0030 | −0.0005 | 0.0092 |
| −0.170 | 1.14×10¹⁸ | 0.0172 | −0.0006 | −0.0031 | 0.0065 | −0.0010 | 0.0198 |
| −0.150 | 2.47×10¹⁸ | 0.0373 | −0.0013 | −0.0068 | 0.0141 | −0.0023 | 0.0429 |
| −0.130 | 5.35×10¹⁸ | 0.0805 | −0.0028 | −0.0146 | 0.0304 | −0.0049 | 0.0925 |
| −0.110 | 1.15×10¹⁹ | 0.1727 | −0.0061 | −0.0313 | 0.0653 | −0.0104 | 0.1983 |
| −0.090 | 2.47×10¹⁹ | 0.3662 | −0.0129 | −0.0664 | 0.1383 | −0.0221 | 0.4202 |
| −0.070 | 5.23×10¹⁹ | 0.7579 | −0.0267 | −0.1372 | 0.2856 | −0.0456 | 0.8678 |

Between those rows, the 1.0×10¹⁷ holes per cm³ of a net doping of 10¹⁷ have this σ/τ, in the same unit:

```
    0.001511    -0.000053    -0.000274
   -0.000053     0.000571    -0.000091
   -0.000274    -0.000091     0.001736
```

Dividing by ne²/mₑ = 0.2818, also in that unit, gives 1/m in 1/mₑ:

```
    0.00536    -0.00019    -0.00097
   -0.00019     0.00203    -0.00032
   -0.00097    -0.00032     0.00616
```

Its principal masses are over 30 along [−1 0 1], over 30 along (0.83, −0.12, 0.54) and over 30 along (0.08, 0.99, 0.10). The conductivity mass of grains side by side is their harmonic mean, 221 mₑ, which says only that the band is flat and its carriers are localised. The Fermi level lies 0.233 eV from the edge, inside the gap, where one parabolic band of free electrons would hold 3.06×10¹⁵ per cm³. The density-of-states mass is therefore (1.00×10¹⁷/3.06×10¹⁵)^(2/3) = 10.2 mₑ.

With four different tenths of the k-points left out of the fit, though never the two at the edges, the conductivity mass is 227.8, 239.4, 225.2 and 226.1. Its largest change, 18 mₑ, is taken as the error from the sampling.

For electrons at 300 K, BoltzTraP2 returned these densities and conductivities, with σ/τ in 10¹⁶ S/(m s):

| Fermi level into the band (eV) | Electrons per cm³ | xx | xy | xz | yy | yz | zz |
| --- | --- | --- | --- | --- | --- | --- | --- |
| −0.274 | 1.12×10¹⁶ | 0.0004 | 0.0000 | 0.0000 | 0.0002 | 0.0000 | 0.0000 |
| −0.254 | 2.42×10¹⁶ | 0.0008 | 0.0000 | 0.0000 | 0.0004 | 0.0000 | 0.0000 |
| −0.234 | 5.24×10¹⁶ | 0.0018 | 0.0000 | 0.0000 | 0.0008 | 0.0000 | 0.0000 |
| −0.214 | 1.14×10¹⁷ | 0.0040 | 0.0000 | 0.0000 | 0.0018 | 0.0000 | 0.0000 |
| −0.194 | 2.46×10¹⁷ | 0.0086 | 0.0001 | 0.0000 | 0.0039 | 0.0000 | 0.0000 |
| −0.174 | 5.34×10¹⁷ | 0.0186 | 0.0001 | 0.0000 | 0.0085 | 0.0000 | 0.0000 |
| −0.154 | 1.16×10¹⁸ | 0.0403 | 0.0002 | 0.0000 | 0.0185 | 0.0000 | 0.0000 |
| −0.134 | 2.50×10¹⁸ | 0.0870 | 0.0005 | 0.0000 | 0.0399 | 0.0000 | 0.0001 |
| −0.114 | 5.40×10¹⁸ | 0.1870 | 0.0010 | 0.0000 | 0.0861 | 0.0000 | 0.0001 |
| −0.094 | 1.16×10¹⁹ | 0.3981 | 0.0018 | 0.0000 | 0.1846 | −0.0001 | 0.0002 |
| −0.074 | 2.47×10¹⁹ | 0.8305 | 0.0020 | 0.0000 | 0.3909 | −0.0002 | 0.0005 |
| −0.054 | 5.15×10¹⁹ | 1.6617 | −0.0029 | 0.0000 | 0.8079 | −0.0004 | 0.0010 |

Between those rows, the 1.0×10¹⁷ electrons per cm³ of a net doping of 10¹⁷ have this σ/τ, in the same unit:

```
    0.003492     0.000021     0.000000
    0.000021     0.001598    -0.000001
    0.000000    -0.000001     0.000002
```

Dividing by ne²/mₑ = 0.2818, also in that unit, gives 1/m in 1/mₑ:

```
    0.01239     0.00008     0.00000
    0.00008     0.00567     0.00000
    0.00000     0.00000     0.00001
```

Its principal masses are over 30 along [1 0 0], over 30 along (−0.01, 1.00, 0.00) and over 30 along [1 1 2]. The conductivity mass of grains side by side is their harmonic mean, 166 mₑ, which says only that the band is flat and its carriers are localised. The Fermi level lies 0.217 eV from the edge, inside the gap, where one parabolic band of free electrons would hold 5.67×10¹⁵ per cm³. The density-of-states mass is therefore (1.00×10¹⁷/5.67×10¹⁵)^(2/3) = 6.78 mₑ.

With four different tenths of the k-points left out of the fit, though never the two at the edges, the conductivity mass is 167.1, 168.0, 165.1 and 167.2. Its largest change, 2.0 mₑ, is taken as the error from the sampling. BoltzTraP2's four fits and sums, for both carriers, took 15 s on 4 CPUs (Intel Xeon).

Hotter carriers reach further from the edge, where a band is no longer a parabola and other valleys begin:

| Carriers | T (K) | Lightest | Middle | Heaviest | Conductivity mass | Density-of-states mass |
| --- | --- | --- | --- | --- | --- | --- |
| holes | 300 | over 30 | over 30 | over 30 | over 30 | 10.2 |
| holes | 600 | over 30 | over 30 | over 30 | over 30 | 5.86 |
| holes | 900 | over 30 | over 30 | over 30 | over 30 | 4.27 |
| electrons | 300 | over 30 | over 30 | over 30 | over 30 | 6.78 |
| electrons | 600 | over 30 | over 30 | over 30 | over 30 | 4.62 |
| electrons | 900 | over 30 | over 30 | over 30 | over 30 | 3.71 |

### The undoped crystal

A band holds carriers as N = 2(m kT/2πħ²)^(3/2) levels at its edge would, with m the density-of-states mass above. Heat then excites nᵢ = √(N_c N_v) exp(−E_g/2kT) of each kind. The gap is 1.084 eV, as these bands have it, and is kept at its value for atoms at rest.

| T (K) | N_c (per cm³) | N_v (per cm³) | E_g/2kT | nᵢ (per cm³) | Fermi level above the valence top (eV) |
| --- | --- | --- | --- | --- | --- |
| 300 | 4.43×10²⁰ | 8.21×10²⁰ | 20.96 | 4.76×10¹¹ | 0.550 |
| 600 | 7.05×10²⁰ | 1.01×10²¹ | 10.48 | 2.37×10¹⁶ | 0.551 |
| 900 | 9.30×10²⁰ | 1.15×10²¹ | 6.99 | 9.55×10¹⁷ | 0.550 |

### Limits

A mass's error bar is its largest change when a tenth of the k-points is left out of the fit. That covers the sampling alone, and not the functional or the model. Spin–orbit coupling is left out of S23, though heavy elements make up much of a band edge in the run that relaxed the cell, so that side's mass is uncertain. Any open shell's filling is the one in which the run settled, and wasn't compared with others. No Boltzmann mobility is given. Moments that heat has disordered would scatter the carriers and change their bands, which this calculation leaves out. Whether the crystal can be doped is a question for its defects.

## Thermoelectric transport in Ba5MgZnFeAgBr18 (S23)

The bands are VASP's, in r²SCAN, with a Hubbard U where the polymorph has one.

The values are those of state S23, which stands for the polymorph. The bands, and any rates of scattering, are those of the calculation of the carriers.

### From the bands alone

The Seebeck coefficient S is the mean entropy that a carrier takes with it, over its charge. It depends on how the time between collisions changes with energy, and not on its size, so with few carriers, all of one kind, the bands nearly settle it. Rigid bands are filled to each doping. Two simple models show how much it hangs on the scattering: one time for all carriers, and a rate in proportion to the density of states, as sound waves give. σ/τ is the conductivity for each second of that one time. A mean S is tr(σS)/tr σ, in which each direction counts by its conductivity, so off-diagonal terms can put it outside the three entries shown. The second model's rate can turn the sign of S, which is that model's doing and no prediction. Where heat excites about as many carriers as the doping gives, electrons and holes cancel in S, which then hangs on the gap and on the ratio of their times.

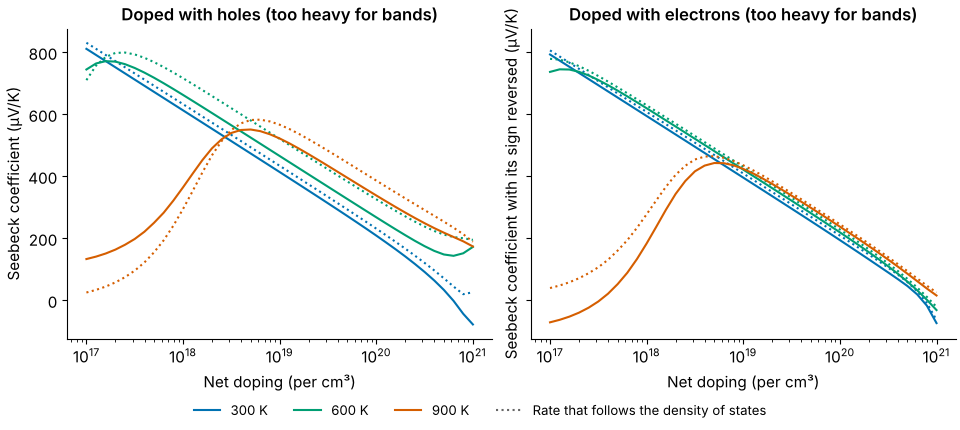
The Seebeck coefficient of Ba5MgZnFeAgBr18 (S23) from its bands alone, for grains side by side. Solid lines give every carrier the same time between collisions, and dotted ones a rate of scattering in proportion to the density of states. Where the carriers are too heavy for bands, the values are only formal.

With holes, which are too heavy for band transport, so that these are formal values, BoltzTraP2's sums give the following, with S in μV/K:

| T (K) | Net doping per cm³ | Fermi level into the band (eV) | S xx | S yy | S zz | Mean S | Mean S in the second model | σ/τ (S/(m s)) |
| --- | --- | --- | --- | --- | --- | --- | --- | --- |
| 300 | 10¹⁷ | −0.233 | +813 | +815 | +808 | +811 | +831 | 1.27×10¹³ |
| 300 | 3×10¹⁷ | −0.205 | +719 | +721 | +714 | +717 | +736 | 3.82×10¹³ |
| 300 | 10¹⁸ | −0.173 | +615 | +617 | +610 | +613 | +633 | 1.27×10¹⁴ |
| 300 | 3×10¹⁸ | −0.145 | +520 | +523 | +515 | +518 | +538 | 3.81×10¹⁴ |
| 300 | 10¹⁹ | −0.114 | +416 | +418 | +411 | +414 | +434 | 1.26×10¹⁵ |
| 300 | 3×10¹⁹ | −0.085 | +320 | +323 | +315 | +318 | +338 | 3.72×10¹⁵ |
| 300 | 10²⁰ | −0.052 | +211 | +215 | +206 | +209 | +231 | 1.17×10¹⁶ |
| 300 | 3×10²⁰ | −0.018 | +99 | +108 | +93 | +98 | +126 | 2.88×10¹⁶ |
| 300 | 10²¹ | +0.053 | −105 | +100 | −136 | −78 | +26 | 2.28×10¹⁶ |
| 600 | 10¹⁷ | −0.474 | +664 | +737 | +825 | +745 | +710 | 8.14×10¹² |
| 600 | 3×10¹⁷ | −0.419 | +717 | +843 | +734 | +753 | +795 | 2.21×10¹³ |
| 600 | 10¹⁸ | −0.357 | +634 | +768 | +631 | +663 | +716 | 7.29×10¹³ |
| 600 | 3×10¹⁸ | −0.301 | +541 | +676 | +536 | +569 | +624 | 2.18×10¹⁴ |
| 600 | 10¹⁹ | −0.238 | +437 | +573 | +432 | +466 | +521 | 7.24×10¹⁴ |
| 600 | 3×10¹⁹ | −0.180 | +342 | +480 | +337 | +371 | +427 | 2.14×10¹⁵ |
| 600 | 10²⁰ | −0.115 | +235 | +382 | +230 | +268 | +326 | 6.84×10¹⁵ |
| 600 | 3×10²⁰ | −0.048 | +135 | +306 | +129 | +178 | +241 | 1.81×10¹⁶ |
| 600 | 10²¹ | +0.073 | +79 | +237 | +105 | +172 | +195 | 5.05×10¹⁶ |
| 900 | 10¹⁷ | −0.546 | −71 | +62 | +687 | +133 | +25 | 1.19×10¹⁴ |
| 900 | 3×10¹⁷ | −0.538 | −13 | +130 | +679 | +193 | +91 | 1.22×10¹⁴ |
| 900 | 10¹⁸ | −0.511 | +177 | +337 | +650 | +365 | +295 | 1.39×10¹⁴ |
| 900 | 3×10¹⁸ | −0.454 | +427 | +581 | +587 | +536 | +542 | 2.36×10¹⁴ |
| 900 | 10¹⁹ | −0.367 | +460 | +601 | +491 | +522 | +566 | 6.80×10¹⁴ |
| 900 | 3×10¹⁹ | −0.281 | +381 | +521 | +397 | +438 | +487 | 2.00×10¹⁵ |
| 900 | 10²⁰ | −0.184 | +280 | +419 | +296 | +338 | +386 | 6.57×10¹⁵ |
| 900 | 3×10²⁰ | −0.086 | +189 | +324 | +210 | +253 | +296 | 1.91×10¹⁶ |
| 900 | 10²¹ | +0.063 | +121 | +192 | +171 | +174 | +189 | 7.11×10¹⁶ |

With four different tenths of the k-points left out of the fit, the mean S at 300 K and 10¹⁹ holes per cm³ is +414.0, +413.5, +413.8 and +413.7.

With electrons, which are too heavy for band transport, so that these are formal values, BoltzTraP2's sums give the following, with S in μV/K:

| T (K) | Net doping per cm³ | Fermi level into the band (eV) | S xx | S yy | S zz | Mean S | Mean S in the second model | σ/τ (S/(m s)) |
| --- | --- | --- | --- | --- | --- | --- | --- | --- |
| 300 | 10¹⁷ | −0.217 | −769 | −846 | −790 | −793 | −806 | 1.70×10¹³ |
| 300 | 3×10¹⁷ | −0.189 | −674 | −751 | −695 | −698 | −712 | 5.09×10¹³ |
| 300 | 10¹⁸ | −0.157 | −570 | −647 | −592 | −595 | −608 | 1.70×10¹⁴ |
| 300 | 3×10¹⁸ | −0.129 | −476 | −553 | −497 | −500 | −513 | 5.07×10¹⁴ |
| 300 | 10¹⁹ | −0.098 | −371 | −449 | −393 | −396 | −409 | 1.68×10¹⁵ |
| 300 | 3×10¹⁹ | −0.069 | −275 | −355 | −298 | −300 | −314 | 4.91×10¹⁵ |
| 300 | 10²⁰ | −0.035 | −164 | −251 | −194 | −194 | −209 | 1.51×10¹⁶ |
| 300 | 3×10²⁰ | +0.002 | −50 | −153 | −100 | −95 | −110 | 3.56×10¹⁶ |
| 300 | 10²¹ | +0.081 | +121 | +58 | +29 | +73 | +63 | 4.28×10¹⁶ |
| 600 | 10¹⁷ | −0.455 | −741 | −801 | +1034 | −737 | −779 | 9.72×10¹² |
| 600 | 3×10¹⁷ | −0.401 | −694 | −748 | +818 | −714 | −728 | 2.69×10¹³ |
| 600 | 10¹⁸ | −0.339 | −596 | −649 | −73 | −620 | −629 | 8.86×10¹³ |
| 600 | 3×10¹⁸ | −0.282 | −502 | −554 | −457 | −526 | −535 | 2.65×10¹⁴ |
| 600 | 10¹⁹ | −0.220 | −398 | −450 | −430 | −422 | −431 | 8.79×10¹⁴ |
| 600 | 3×10¹⁹ | −0.162 | −302 | −355 | −342 | −326 | −335 | 2.59×10¹⁵ |
| 600 | 10²⁰ | −0.096 | −194 | −247 | −238 | −219 | −228 | 8.15×10¹⁵ |
| 600 | 3×10²⁰ | −0.029 | −88 | −140 | −141 | −115 | −124 | 2.05×10¹⁶ |
| 600 | 10²¹ | +0.079 | +49 | +22 | −41 | +31 | +21 | 2.99×10¹⁶ |
| 900 | 10¹⁷ | −0.530 | −128 | −5 | +696 | +71 | −40 | 1.18×10¹⁴ |
| 900 | 3×10¹⁷ | −0.522 | −181 | −70 | +705 | +9 | −102 | 1.18×10¹⁴ |
| 900 | 10¹⁸ | −0.495 | −324 | −258 | +732 | −184 | −278 | 1.29×10¹⁴ |
| 900 | 3×10¹⁸ | −0.438 | −449 | −449 | +780 | −410 | −450 | 2.05×10¹⁴ |
| 900 | 10¹⁹ | −0.350 | −415 | −442 | +734 | −424 | −436 | 5.77×10¹⁴ |
| 900 | 3×10¹⁹ | −0.265 | −327 | −358 | +246 | −342 | −350 | 1.68×10¹⁵ |
| 900 | 10²⁰ | −0.168 | −222 | −252 | −176 | −238 | −245 | 5.30×10¹⁵ |
| 900 | 3×10²⁰ | −0.071 | −122 | −148 | −164 | −136 | −144 | 1.36×10¹⁶ |
| 900 | 10²¹ | +0.069 | −22 | −11 | −79 | −16 | −25 | 2.39×10¹⁶ |

With four different tenths of the k-points left out of the fit, the mean S at 300 K and 10¹⁹ electrons per cm³ is −395.6, −396.2, −395.2 and −395.8.

### Limits

The error bar on a Seebeck coefficient from the bands alone is its largest change when a tenth of the k-points is left out of the fit. That covers the sampling alone, and not the functional or the model. Spin–orbit coupling is left out of S23, though heavy elements make up much of a band edge in the run that relaxed the cell, so that side's mass is uncertain. U − J is 2.4 eV on Fe d, as fixed by matching HSE06's moment in this compound. The moments were started opposed, as in the lowest of the calculated orders that fit this cell, and the cell ended with 0.0 μB. That state is kept at every temperature. Any open shell's filling is the one in which the run settled, and wasn't compared with others. No power factor is given. Moments that heat has disordered would scatter the carriers and change their bands, which this calculation leaves out. The holes are so heavy that they may hop, and the Seebeck coefficient of a band then doesn't apply. The electrons are so heavy that they may hop, and the Seebeck coefficient of a band then doesn't apply. The bands are taken as rigid, and as they are at 0 K. Whether the crystal can be doped so far, or survives these temperatures, isn't decided here.
